# Simulated properties of SmMgScInF11, polymorph F2 (part 1 of 4)

The nominal charges in SmMgScInF11 are Sm +3, Mg +2, Sc +3, In +3 and F -1. A structure search gave the polymorphs and their orderings their names. “The learned potential” is the interatomic potential of that search. PET-MAD and PET-OMat are open learned potentials, and are named wherever they're used. Our DFT code, like VASP, is a plane-wave DFT code. r²SCAN+EpsX is a hybrid whose share of exact exchange is set by the crystal's calculated ε∞. These logs supplement a report on the compound, whose other calculations supply the inputs that aren't derived here.

F2-67, an ordering of polymorph F2, as relaxed in r²SCAN+rVV10 with no U, in fractional coordinates:
P1; a 5.445, b 6.757, c 16.585, α 89.6, β 84.7, γ 89.2
Sm 0.312 0.007 0.904
Sm 0.834 0.004 0.704
Sm 0.592 0.506 0.809
Mg 0.323 0.013 0.540
Mg 0.831 0.003 0.066
Mg 0.086 0.507 0.306
Sc 0.100 0.503 0.985
Sc 0.804 0.007 0.395
Sc 0.556 0.506 0.162
In 0.088 0.509 0.633
In 0.627 0.508 0.453
In 0.359 0.007 0.213
F 0.087 0.960 0.801
F 0.576 0.975 0.996
F 0.904 0.331 0.733
F 0.768 0.661 0.688
F 0.405 0.331 0.926
F 0.013 0.196 0.989
F 0.794 0.506 0.062
F 0.279 0.563 0.732
F 0.908 0.497 0.888
F 0.499 0.184 0.785
F 0.628 0.847 0.816
F 0.058 0.995 0.471
F 0.566 0.043 0.615
F 0.883 0.318 0.378
F 0.868 0.697 0.372
F 0.428 0.496 0.566
F 0.136 0.825 0.616
F 0.101 0.199 0.606
F 0.346 0.518 0.380
F 0.919 0.519 0.525
F 0.537 0.191 0.465
F 0.550 0.826 0.473
F 0.112 0.022 0.129
F 0.567 0.006 0.309
F 0.622 0.193 0.138
F 0.339 0.667 0.907
F 0.305 0.325 0.237
F 0.292 0.689 0.233
F 0.061 0.009 0.301
F 0.297 0.507 0.081
F 0.819 0.495 0.234
F 0.636 0.817 0.145
F 0.030 0.812 0.998
Sm has 8 F at 2.18–2.47 Å; Mg has 6 F at 1.91–2.04 Å; Sc has 7 F at 1.95–2.18 Å; In has 7 F at 2.02–2.22 Å.
By those neighbours, the Sm polyhedra share corners and edges with one another and form sheets; no two Mg share an anion; the Sc polyhedra share corners with one another and form isolated groups and chains; the In polyhedra share corners with one another and form isolated groups and chains. All the bonds between cations and anions together form a three-dimensional network.

A calculation below may use another cell or other axes, or relax the structure again.

## Magnetism of SmMgScInF11, polymorph F2

These runs look for the magnetic ground state. They fix a Hubbard U, try several fillings of the open shells, and go on to compare spin orders where there are any to compare.

Starting structure, polymorph F2 (state F2-1), as r²SCAN+rVV10 relaxed it
atoms  volume (Å³ an atom)
45     13.481

Our DFT code, linear response in r²SCAN+U, polymorph F2, in a first state, with U in = Sm 4.0 eV, cell repeated 2×1×1
Crystal: 90 atoms, lattice volume = 1213.294 Å³
Sm (atom 42 and its equivalents): n₀ = 5.0995, χ₀ = -0.0375 eV⁻¹, χ = -0.0347 eV⁻¹, U = 2.095 eV
Sm (atom 43 and its equivalents): n₀ = 5.0971, χ₀ = -0.0358 eV⁻¹, χ = -0.0334 eV⁻¹, U = 2.007 eV
Sm (atom 44 and its equivalents): n₀ = 5.0972, χ₀ = -0.0357 eV⁻¹, χ = -0.0333 eV⁻¹, U = 2.000 eV

Mean energy of the shell's filled levels (eV), polymorph F2, and the U at which r²SCAN+U meets HSE06: U in + (HSE06 − at U in) / (at U in + 1 − at U in)
element  measured from                      HSE06  at U in  at U in + 1  U (eV)
Sm       the mean of the filled F p levels  1.34   0.259    -0.325       2.15

Our DFT code, linear response in r²SCAN+U, polymorph F2, in the lowest state of the search below, with U in = Sm 2.15 eV, cell repeated 2×1×1
Crystal: 90 atoms, lattice volume = 1213.294 Å³
Sm (atom 42 and its equivalents): n₀ = 5.1277, χ₀ = -0.0500 eV⁻¹, χ = -0.0442 eV⁻¹, U = 2.624 eV
Sm (atom 43 and its equivalents): n₀ = 5.1244, χ₀ = -0.0478 eV⁻¹, χ = -0.0426 eV⁻¹, U = 2.540 eV
Sm (atom 44 and its equivalents): n₀ = 5.1244, χ₀ = -0.0476 eV⁻¹, χ = -0.0425 eV⁻¹, U = 2.531 eV

U by element, polymorph F2. The U used comes from the state before the last search, as the mean over that element's sites, and the last column is how far it moves when recalculated in that search's lowest state
element  U used (eV)  from              change (eV)
Sm       2.15         matched to HSE06  0.41
Sm's change is to a value by linear response, so it mixes two definitions of U

Occupation-matrix control in r²SCAN+U, polymorph F2, Sm with 5 electrons: 37 of 37 starts converged, and the lowest 30 end within 1 meV an ion of each other.

above lowest (eV an ion)  gap (eV)  moments (μB)
0.0000                    3.30      Sm |m| 4.86 to 4.86

The routes to the ground state at that U, polymorph F2. Each is named for its start, which the run is free to leave. The fillings tried have the nominal charge's count of electrons, or one within an electron of it. Where none of them beat the state that the search began with, an element's lowest filling is that state's
route                          E (eV)         gap (eV)  moments (μB)
lowest of all                  -80605.07014   3.338     Sm +4.86,-4.86,+4.86
each element's lowest filling  -80605.07003   3.303     Sm +4.86,+4.86,+4.86
Our code's search              -80605.07001   3.304     Sm +4.86,+4.86,+4.86
U-ramping                      not converged            none

Unlike fillings after relaxation of the cell and atoms in r²SCAN+U+D4, polymorph F2. The spin orders are calculated on filling 1
state      atoms  volume (Å³ an atom)  space group  E (eV)        gap (eV)  moments (μB)
filling 1  45     13.629               P1           -80607.40039  3.314     Sm +4.85,+4.85,+4.85
filling 2  45     13.616               P1           -80607.24626  2.99      Sm +4.85,+4.85,+4.85

The same in HSE06+D4, polymorph F2
state      E (eV)        gap (eV)  moments (μB)
filling 1  -80466.87922  5.794     Sm +4.84,+4.85,+4.84
filling 2  -80466.86903  5.75      Sm +4.85,+4.85,+4.84

The primitive cell to which the supercells and wavevectors below refer, and its spins, polymorph F2
a =   5.4959   0.0060  -0.0001  (Å; length 5.496)
b =   0.0734   6.7595   0.0076  (Å; length 6.760)
c =   1.4463   0.0693  16.5090  (Å; length 16.572)
element  fractional position   moment (μB)
Sm       0.5966 0.4982 0.4776  +4.85
Sm       0.8552 0.9954 0.0392  +4.85
Sm       0.5830 0.4959 0.1496  +4.85

Collinear spin orders in r²SCAN+U, polymorph F2, with the occupation matrices held (which in tests changed such energies by up to about a third): the lowest 14 of 33, each against parallel spins in its own supercell (rows of the matrix on the primitive cell)
supercell    spins   above parallel (meV a primitive cell)  gap (eV)
101/010/002  uududu  -0.093                                 3.35
101/010/002  ududud  -0.091                                 3.35
200/010/001  ududud  -0.090                                 3.35
101/010/002  uudddu  -0.084                                 3.35
200/010/001  uudddu  -0.084                                 3.35
100/010/001  udu     -0.081                                 3.35
100/010/002  ududud  -0.080                                 3.35
100/010/002  uududu  -0.077                                 3.35
100/010/001  uud     -0.077                                 3.35
100/010/002  uudddu  -0.077                                 3.35
100/011/002  uudddu  -0.051                                 3.34
100/011/002  uuudud  -0.044                                 3.33
100/011/002  uudduu  -0.041                                 3.33
100/011/002  uuuddd  -0.039                                 3.34

The order that is called the lowest from here on, polymorph F2
udu in 100/010/001
It lies 0.012 meV a primitive cell above uududu in 101/010/002, and is taken because a near-tie goes to the earlier supercell in a fixed list, and to parallel spins.

Heisenberg fit, E = −Σ J s·s′ over pairs of unit spins within 10.75 Å, polymorph F2: 33 orders, rms energy 0.056 meV, rms miss of an order that is left out 0.004 meV
pair   distance (Å)  pairs a cell  J (meV)         error (meV)
Sm–Sm  4.06–4.07     2             -0.028          0.000
Sm–Sm  5.44–5.50     4             0.004           0.000
Sm–Sm  5.62–5.70     2             0.008           0.001
Sm–Sm  6.76–6.76     3             -0.001          0.000
Sm–Sm  7.33–7.34     1             not determined
Sm–Sm  7.81–7.87     2             not determined
Sm–Sm  8.01–8.05     2             0.000           0.000
Sm–Sm  8.12–8.12     1             not determined
Sm–Sm  8.64–8.72     5             not determined
Sm–Sm  8.76–8.76     3             not determined
Sm–Sm  9.23–9.31     2             not determined
Sm–Sm  9.96–9.99     2             not determined
Sm–Sm  10.10–10.17   4             not determined
Sm–Sm  10.35–10.43   6             not determined
Sm–Sm  10.49–10.49   1             not determined
Sm–Sm  10.64–10.64   1             not determined

No Monte Carlo for polymorph F2, as the fit doesn't determine the couplings: the orders' rms energy is under a tenth of a meV
range of the orders' energies, a spin, over k_B (K): 0.599

The lowest order after its own relaxation in r²SCAN+U+D4, polymorph F2
state         atoms  volume (Å³ an atom)  space group  E (eV)        gap (eV)  moments (μB)
lowest order  45     13.629               P1           -80607.40047  3.343     Sm +4.85,-4.85,+4.85



Our DFT code, the run with spin–orbit coupling, polymorph F2. Fully relativistic potentials give this energy a zero of its own.
r²SCAN+U gives a shell that isn't half full too little orbital moment, in an f shell by several times, so its orbital and total moments here are unreliable
Magnetization: |M| = 4.9757 μB,  M = (+4.9757, -0.0000, -0.0018) μB
E sigma→0 (E₀):  -80520.540889 eV
--- Hubbard shell moments (per corrected site; Tr N in electrons; μ in μ_B) ---
  shell 0 (Sm): Tr N=5.1288  μ_S=(+4.9380, -0.0001, -0.0016)  μ_L=(-0.5390, -0.0001, +0.0433)  μ=(+4.3989, -0.0003, +0.0417)
  shell 1 (Sm): Tr N=5.1249  μ_S=(-4.9353, -0.0003, +0.0018)  μ_L=(+0.5391, +0.0074, -0.0451)  μ=(-4.3962, +0.0071, -0.0433)
  shell 2 (Sm): Tr N=5.1246  μ_S=(+4.9351, +0.0004, -0.0017)  μ_L=(-0.5421, -0.0094, +0.0451)  μ=(+4.3930, -0.0090, +0.0435)

Our DFT code, high-frequency dielectric tensor by linear response in HSE06, polymorph F2, and the hybrid's share of exact exchange
  2.186   -0.003    0.003
 -0.003    2.200    0.001
  0.003    0.001    2.193
3 / trace = 3 / 6.579 = 0.456

On the structure relaxed in r2SCAN+EpsX+D4, polymorph F2 (45 atoms, P1, 13.301 Å³ an atom). The gaps are between the points of a coarse k-mesh, and so are upper limits
method and order                E (eV)        gap (eV)  net moment (μB)  moments (μB)
r2SCAN+EpsX+D4, lowest order    -80571.60069  11.98     5.0              Sm +4.87,-4.87,+4.87
r2SCAN+EpsX+D4, parallel spins  -80571.60068  11.954    15.0             Sm +4.87,+4.87,+4.87
HSE06+D4, lowest order          -80466.72505  5.882     5.0              Sm +4.84,-4.84,+4.84

The lowest order's own cell after that relaxation, and its moments over 0.3 μB, polymorph F2
a =   5.4547   0.0016   0.0024  (Å; length 5.455)
b =   0.0674   6.7034   0.0047  (Å; length 6.704)
c =   1.4429   0.0607  16.3695  (Å; length 16.433)
element  fractional position   moment (μB)
Sm       0.5962 0.4973 0.4776  +4.87
Sm       0.8559 0.9957 0.0388  -4.87
Sm       0.5826 0.4961 0.1495  +4.87

### Limits

An order is the lowest only among the collinear ones that were tried, and on the one state of the open shells that they started from. Any temperature is for classical spins with fitted couplings. For an open f shell that isn't half filled, those leave out the shell's large anisotropy, and the temperature is no prediction.

## Charges and bonding of SmMgScInF11 in polymorph F2

Values are for ordering F2-67 (P1) alone. It stands for 94% of this polymorph's weight at 300 K, which includes any orderings that have no DFT of their own.

Bader's analysis divides space at the surfaces across which the electron density has no gradient, so that each nucleus has a basin. The basins were found in the density of all electrons, rebuilt from the projector-augmented waves, with the weights of Yu and Trinkle in critic2. The smooth valence density was then added up in them, since a grid can't resolve the cusps at the nuclei.

The cell has 45 atoms, and these vectors in Å, which fix the axes x, y and z and all fractional coordinates: a₁ = (5.4447, 0.0009, -0.0024); a₂ = (0.0969, 6.7566, -0.0008); a₃ = (1.5487, 0.1040, 16.5124). The 4f electrons of Sm are kept in the core, so their levels, moments and transitions are left out. The density is that of r²SCAN+rVV10 in VASP at 600 eV, on a 3×3×1 mesh of k-points, and is tabulated on a grid of 96×120×288 points.

```
       N       E                     dE             d eps       ncg     rms          rms(c)
DAV:   1    -0.473380752411E+03   -0.47338E+03   -0.75334E+00  4032   0.215E+01    0.298E+00
DAV:   2    -0.473311511450E+03    0.69241E-01   -0.76513E-01  4048   0.827E+00    0.184E+00
DAV:   3    -0.473308977665E+03    0.25338E-02   -0.17970E-01  4240   0.368E+00    0.131E+00
DAV:   4    -0.473309474744E+03   -0.49708E-03   -0.30666E-02  4200   0.211E+00    0.903E-01
DAV:   5    -0.473310317428E+03   -0.84268E-03   -0.56897E-03  4224   0.101E+00    0.156E-01
DAV:   6    -0.473309923654E+03    0.39377E-03   -0.29413E-03  4200   0.613E-01    0.176E-01
DAV:   7    -0.473309959776E+03   -0.36123E-04   -0.59278E-04  4224   0.253E-01    0.140E-01
DAV:   8    -0.473309959599E+03    0.17750E-06   -0.64419E-05  2384   0.114E-01
   1 F= -.47330996E+03 E0= -.47330996E+03  d E =-.474486E-13
```

This is critic2's table, with the atoms in order of atomic number. Volumes are in bohr³, each of 0.14818 Å³. The last column has the valence electrons in each basin, and the columns cp, ncp and mult, which label the sites, aren't used. Nor are Pop and Lap, the sums of the whole density and its Laplacian, which the cusps spoil.

```
* Integrated atomic properties
# Integrable properties 1 to 4
# Id   cp   ncp   Name  Z   mult     Volume            Pop             Lap          electrons
  1    1    1      F    9   --   1.13137081E+02  9.78624051E+00  2.13164876E-01  7.78104943E+00
  2    2    2      F    9   --   1.13882168E+02  9.83192793E+00 -1.84553877E-02  7.80538649E+00
  3    3    3      F    9   --   8.96321234E+01  9.82138016E+00 -2.00192950E-02  7.77712344E+00
  4    4    4      F    9   --   9.10624088E+01  9.79619983E+00 -1.82160618E-01  7.77220308E+00
  5    5    5      F    9   --   9.36599240E+01  9.78553322E+00  5.31555474E-01  7.78448205E+00
  6    6    6      F    9   --   9.87208026E+01  9.80634785E+00 -2.74856633E-02  7.80903003E+00
  7    7    7      F    9   --   9.82221792E+01  9.75990588E+00 -3.69409893E-01  7.74797095E+00
  8    8    8      F    9   --   1.03386437E+02  9.76454371E+00 -2.62999500E-01  7.76242724E+00
  9    9    9      F    9   --   1.10010153E+02  9.77178415E+00  1.99688861E-01  7.77149728E+00
  10   10   10     F    9   --   9.89052525E+01  9.93506593E+00 -9.25156889E-02  7.79302138E+00
  11   11   11     F    9   --   9.07984719E+01  9.79644257E+00  2.48744927E-01  7.78432799E+00
  12   12   12     F    9   --   1.12937179E+02  9.74720766E+00 -2.01392716E-02  7.78276278E+00
  13   13   13     F    9   --   1.15837244E+02  9.85157462E+00 -8.90714715E-02  7.80406383E+00
  14   14   14     F    9   --   9.34062118E+01  9.81702899E+00 -3.06686046E-01  7.79142993E+00
  15   15   15     F    9   --   9.15458849E+01  9.77417488E+00 -1.40074217E-01  7.79142518E+00
  16   16   16     F    9   --   1.00253766E+02  9.75949156E+00  2.11748464E-01  7.74995728E+00
  17   17   17     F    9   --   9.50489780E+01  9.82592925E+00  3.38725975E-01  7.79908016E+00
  18   18   18     F    9   --   9.54242974E+01  9.79486344E+00  2.08151132E-01  7.79528528E+00
  19   19   19     F    9   --   1.13843354E+02  9.78208742E+00  1.75693592E-01  7.78456955E+00
  20   20   20     F    9   --   1.05895819E+02  9.75579711E+00 -1.03038380E-01  7.75015283E+00
  21   21   21     F    9   --   9.57216735E+01  9.81153523E+00  1.51581614E-01  7.79523849E+00
  22   22   22     F    9   --   9.67887103E+01  9.86065172E+00  3.07134113E-01  7.79768622E+00
  23   23   23     F    9   --   1.13139405E+02  9.77553425E+00 -1.64543138E-01  7.78371523E+00
  24   24   24     F    9   --   1.08532302E+02  9.73856819E+00  1.46106626E-01  7.75321419E+00
  25   25   25     F    9   --   9.62081818E+01  9.80352001E+00  3.74164194E-02  7.79394948E+00
  26   26   26     F    9   --   8.32934117E+01  9.77656921E+00  3.93863828E-01  7.76958259E+00
  27   27   27     F    9   --   9.28446263E+01  9.81644472E+00  4.75302114E-01  7.79441376E+00
  28   28   28     F    9   --   9.46692080E+01  9.86133414E+00  5.24572026E-02  7.79484098E+00
  29   29   29     F    9   --   9.86231010E+01  9.81275361E+00 -2.26654232E-01  7.75031508E+00
  30   30   30     F    9   --   1.09696717E+02  9.74009530E+00 -8.53724564E-02  7.76345995E+00
  31   31   31     F    9   --   1.14286029E+02  9.74868092E+00 -7.62573972E-02  7.78448244E+00
  32   32   32     F    9   --   9.69377456E+01  9.85511017E+00 -6.08656567E-02  7.79193399E+00
  33   33   33     F    9   --   9.52977264E+01  9.80021981E+00 -1.18732773E-01  7.80520482E+00
  34   34   34     Mg   12  --   3.11868627E+01  1.01143146E+01  1.42866196E-02  2.74277423E-01
  35   35   35     Mg   12  --   3.11280365E+01  1.02089339E+01  1.40280265E-03  2.74486009E-01
  36   36   36     Mg   12  --   3.14607573E+01  1.02162443E+01 -5.44081177E-03  2.69757546E-01
  37   37   37     Sc   21  --   5.41263817E+01  1.81386592E+01  1.73583370E-01  8.72061557E+00
  38   38   38     Sc   21  --   5.47860565E+01  1.97299415E+01  7.38339200E-01  8.72221658E+00
  39   39   39     Sc   21  --   5.50351172E+01  1.81463015E+01  6.84739878E-02  8.72080019E+00
  40   40   40     In   49  --   7.30965549E+01  4.53291483E+01 -5.02298322E-01  1.07657221E+01
  41   41   41     In   49  --   7.32471569E+01  4.55663571E+01 -4.45900153E-01  1.07655772E+01
  42   42   42     In   49  --   7.22949682E+01  4.52634996E+01 -4.80582814E-01  1.07598739E+01
  43   43   43     Sm   62  --   1.01621291E+02  5.80883541E+01 -6.10102593E-01  8.63873424E+00
  44   44   44     Sm   62  --   1.01180510E+02  5.77011938E+01 -2.29671920E-01  8.63512208E+00
  45   45   45     Sm   62  --   9.86640188E+01  5.92484750E+01 -4.89434995E-02  8.63753241E+00
------------------------------------------------------------------------------------------------
  Sum                            4.09947628E+03  7.21115967E+02 -1.21335927E-11  3.41999999E+02
```

critic2 took 13.0 s, reading the grids included, with 16 threads (AMD EPYC).

The basins hold 342.000 of the cell's 342 valence electrons, and fill 607.48 of its 607.48 Å³. An atom's charge is the valence count that the calculation gives it, less the electrons N in its basin. Its radius is that of a sphere of the basin's volume.

| Site | Atoms | Fractional position | Valence | N | Charge (e) | Volume (Å³) | Radius (Å) |
| --- | --- | --- | --- | --- | --- | --- | --- |
| Sm1 | 1 | 0.312 0.007 0.904 | 11 | 8.639 | +2.361 | 15.06 | 1.53 |
| Sm2 | 1 | 0.834 0.004 0.704 | 11 | 8.635 | +2.365 | 14.99 | 1.53 |
| Sm3 | 1 | 0.592 0.506 0.809 | 11 | 8.637 | +2.363 | 14.62 | 1.52 |
| Mg1 | 1 | 0.323 0.013 0.540 | 2 | 0.274 | +1.726 | 4.62 | 1.03 |
| Mg2 | 1 | 0.831 0.003 0.066 | 2 | 0.275 | +1.726 | 4.61 | 1.03 |
| Mg3 | 1 | 0.086 0.507 0.306 | 2 | 0.270 | +1.730 | 4.66 | 1.04 |
| Sc1 | 1 | 0.100 0.503 0.985 | 11 | 8.721 | +2.279 | 8.02 | 1.24 |
| Sc2 | 1 | 0.804 0.007 0.395 | 11 | 8.722 | +2.278 | 8.12 | 1.25 |
| Sc3 | 1 | 0.556 0.506 0.162 | 11 | 8.721 | +2.279 | 8.16 | 1.25 |
| In1 | 1 | 0.088 0.509 0.633 | 13 | 10.766 | +2.234 | 10.83 | 1.37 |
| In2 | 1 | 0.627 0.508 0.453 | 13 | 10.766 | +2.234 | 10.85 | 1.37 |
| In3 | 1 | 0.359 0.007 0.213 | 13 | 10.760 | +2.240 | 10.71 | 1.37 |
| F1 | 1 | 0.087 0.960 0.801 | 7 | 7.781 | -0.781 | 16.77 | 1.59 |
| F2 | 1 | 0.576 0.975 0.996 | 7 | 7.805 | -0.805 | 16.88 | 1.59 |
| F3 | 1 | 0.904 0.331 0.733 | 7 | 7.777 | -0.777 | 13.28 | 1.47 |
| F4 | 1 | 0.768 0.661 0.688 | 7 | 7.772 | -0.772 | 13.49 | 1.48 |
| F5 | 1 | 0.405 0.331 0.926 | 7 | 7.785 | -0.785 | 13.88 | 1.49 |
| F6 | 1 | 0.013 0.196 0.989 | 7 | 7.809 | -0.809 | 14.63 | 1.52 |
| F7 | 1 | 0.794 0.506 0.062 | 7 | 7.748 | -0.748 | 14.55 | 1.51 |
| F8 | 1 | 0.279 0.563 0.732 | 7 | 7.762 | -0.762 | 15.32 | 1.54 |
| F9 | 1 | 0.908 0.497 0.888 | 7 | 7.771 | -0.771 | 16.30 | 1.57 |
| F10 | 1 | 0.499 0.184 0.785 | 7 | 7.793 | -0.793 | 14.66 | 1.52 |
| F11 | 1 | 0.628 0.847 0.816 | 7 | 7.784 | -0.784 | 13.45 | 1.48 |
| F12 | 1 | 0.058 0.995 0.471 | 7 | 7.783 | -0.783 | 16.74 | 1.59 |
| F13 | 1 | 0.566 0.043 0.615 | 7 | 7.804 | -0.804 | 17.17 | 1.60 |
| F14 | 1 | 0.883 0.318 0.378 | 7 | 7.791 | -0.791 | 13.84 | 1.49 |
| F15 | 1 | 0.868 0.697 0.372 | 7 | 7.791 | -0.791 | 13.57 | 1.48 |
| F16 | 1 | 0.428 0.496 0.566 | 7 | 7.750 | -0.750 | 14.86 | 1.53 |
| F17 | 1 | 0.136 0.825 0.616 | 7 | 7.799 | -0.799 | 14.08 | 1.50 |
| F18 | 1 | 0.101 0.199 0.606 | 7 | 7.795 | -0.795 | 14.14 | 1.50 |
| F19 | 1 | 0.346 0.518 0.380 | 7 | 7.785 | -0.785 | 16.87 | 1.59 |
| F20 | 1 | 0.919 0.519 0.525 | 7 | 7.750 | -0.750 | 15.69 | 1.55 |
| F21 | 1 | 0.537 0.191 0.465 | 7 | 7.795 | -0.795 | 14.18 | 1.50 |
| F22 | 1 | 0.550 0.826 0.473 | 7 | 7.798 | -0.798 | 14.34 | 1.51 |
| F23 | 1 | 0.112 0.022 0.129 | 7 | 7.784 | -0.784 | 16.77 | 1.59 |
| F24 | 1 | 0.567 0.006 0.309 | 7 | 7.753 | -0.753 | 16.08 | 1.57 |
| F25 | 1 | 0.622 0.193 0.138 | 7 | 7.794 | -0.794 | 14.26 | 1.50 |
| F26 | 1 | 0.339 0.667 0.907 | 7 | 7.770 | -0.770 | 12.34 | 1.43 |
| F27 | 1 | 0.305 0.325 0.237 | 7 | 7.794 | -0.794 | 13.76 | 1.49 |
| F28 | 1 | 0.292 0.689 0.233 | 7 | 7.795 | -0.795 | 14.03 | 1.50 |
| F29 | 1 | 0.061 0.009 0.301 | 7 | 7.750 | -0.750 | 14.61 | 1.52 |
| F30 | 1 | 0.297 0.507 0.081 | 7 | 7.763 | -0.763 | 16.26 | 1.57 |
| F31 | 1 | 0.819 0.495 0.234 | 7 | 7.785 | -0.785 | 16.94 | 1.59 |
| F32 | 1 | 0.636 0.817 0.145 | 7 | 7.792 | -0.792 | 14.36 | 1.51 |
| F33 | 1 | 0.030 0.812 0.998 | 7 | 7.805 | -0.805 | 14.12 | 1.50 |

For an error bar the charges were found again in r²SCAN with lighter settings: 500 eV, a 2×2×1 mesh, a grid of 80×96×240 points and no rVV10.

```
* Integrated atomic properties
# Integrable properties 1 to 4
# Id   cp   ncp   Name  Z   mult     Volume            Pop             Lap          electrons
  1    1    1      F    9   --   1.13510269E+02  9.86745492E+00  2.24808658E-01  7.78341013E+00
  2    2    2      F    9   --   1.14209620E+02  9.84047401E+00  8.31857315E-01  7.80700211E+00
  3    3    3      F    9   --   8.93780754E+01  9.79612645E+00 -2.62316518E-02  7.77791303E+00
  4    4    4      F    9   --   9.10740247E+01  9.72029825E+00  1.97071213E-01  7.77334292E+00
  5    5    5      F    9   --   9.34386417E+01  9.78028673E+00  6.37622681E-01  7.78526546E+00
  6    6    6      F    9   --   9.83160952E+01  9.86735752E+00  3.66587408E-02  7.80875949E+00
  7    7    7      F    9   --   9.82712533E+01  9.68625185E+00 -8.66093192E-02  7.74905170E+00
  8    8    8      F    9   --   1.03571121E+02  9.78861730E+00  1.75063933E+00  7.76400096E+00
  9    9    9      F    9   --   1.10297014E+02  9.73968243E+00 -1.85327054E+00  7.77321387E+00
  10   10   10     F    9   --   9.86343639E+01  9.80133969E+00  1.84207601E-02  7.79328340E+00
  11   11   11     F    9   --   9.06702491E+01  9.80416578E+00 -2.82943628E-01  7.78487764E+00
  12   12   12     F    9   --   1.13386746E+02  9.74304023E+00 -3.40255234E-01  7.78381335E+00
  13   13   13     F    9   --   1.16209633E+02  9.81305483E+00 -5.96341190E-01  7.80557153E+00
  14   14   14     F    9   --   9.30352344E+01  9.71396598E+00 -1.16511587E-01  7.79136298E+00
  15   15   15     F    9   --   9.11468398E+01  9.75494789E+00  4.32098390E-02  7.79110192E+00
  16   16   16     F    9   --   1.00159216E+02  9.71967494E+00  1.75651861E-01  7.75065275E+00
  17   17   17     F    9   --   9.46237814E+01  9.89632498E+00 -1.19313852E-01  7.79822235E+00
  18   18   18     F    9   --   9.50708189E+01  9.81227372E+00  2.05247359E+00  7.79468947E+00
  19   19   19     F    9   --   1.14245321E+02  9.76980247E+00 -4.53121025E-01  7.78602935E+00
  20   20   20     F    9   --   1.06231177E+02  9.74674574E+00  7.04011546E-01  7.75273228E+00
  21   21   21     F    9   --   9.52679081E+01  9.76258965E+00  1.04741226E-01  7.79468668E+00
  22   22   22     F    9   --   9.64235341E+01  9.77403228E+00  8.31535225E-01  7.79727830E+00
  23   23   23     F    9   --   1.13511893E+02  1.01236758E+01 -1.32284767E+00  7.78465612E+00
  24   24   24     F    9   --   1.08767441E+02  9.68358903E+00  1.52102653E-01  7.75452211E+00
  25   25   25     F    9   --   9.59141296E+01  9.76479694E+00  5.23973213E-02  7.79383077E+00
  26   26   26     F    9   --   8.29966179E+01  9.83127541E+00 -2.90464712E-03  7.77019840E+00
  27   27   27     F    9   --   9.24722371E+01  9.78062400E+00  4.57550968E-01  7.79399522E+00
  28   28   28     F    9   --   9.42185816E+01  9.81742507E+00  9.71062161E-02  7.79417408E+00
  29   29   29     F    9   --   9.85799563E+01  9.79172187E+00  1.90683886E-01  7.75126131E+00
  30   30   30     F    9   --   1.09910674E+02  9.71156183E+00 -1.06098204E-03  7.76483075E+00
  31   31   31     F    9   --   1.14661842E+02  9.71022705E+00 -2.17566844E-01  7.78536131E+00
  32   32   32     F    9   --   9.64495439E+01  9.76868812E+00 -1.86045198E-02  7.79153440E+00
  33   33   33     F    9   --   9.49824095E+01  9.77114716E+00 -1.68551286E-01  7.80493589E+00
  34   34   34     Mg   12  --   3.14627742E+01  1.01239620E+01  5.69124736E-02  2.75758687E-01
  35   35   35     Mg   12  --   3.13982614E+01  1.00916181E+01  1.10864410E-01  2.75996393E-01
  36   36   36     Mg   12  --   3.17467676E+01  1.00633651E+01  2.44180548E-01  2.71294063E-01
  37   37   37     Sc   21  --   5.42502516E+01  1.82778936E+01  2.93505230E-01  8.71777984E+00
  38   38   38     Sc   21  --   5.48922351E+01  1.84023337E+01  3.01769179E-01  8.71942200E+00
  39   39   39     Sc   21  --   5.51291013E+01  1.78560808E+01  1.46526458E-02  8.71778653E+00
  40   40   40     In   49  --   7.32298787E+01  5.15569465E+01 -2.37214443E+00  1.07633128E+01
  41   41   41     In   49  --   7.33438350E+01  4.56273812E+01 -8.06013091E-01  1.07627082E+01
  42   42   42     In   49  --   7.25793537E+01  4.52669182E+01 -7.43967706E-01  1.07586463E+01
  43   43   43     Sm   62  --   1.01737129E+02  5.97846819E+01 -8.42719651E-03  8.63566343E+00
  44   44   44     Sm   62  --   1.01225682E+02  5.73875038E+01 -3.19037424E-01  8.63201615E+00
  45   45   45     Sm   62  --   9.88447537E+01  5.62111053E+01  2.75296310E-01  8.63405469E+00
------------------------------------------------------------------------------------------------
  Sum                            4.09947628E+03  7.23603030E+02 -5.40689715E-12  3.42000001E+02
```

critic2 took 6.4 s, reading the grids included, with 16 threads (AMD EPYC).

Then they were found with those settings in the hybrid HSE06.

```
       N       E                     dE             d eps       ncg     rms          rms(c)
DAV:   1    -0.332172092070E+03   -0.33217E+03   -0.38889E+00  2876   0.137E+01    0.154E+00
DAV:   2    -0.332222945190E+03   -0.50853E-01   -0.38257E-01  3064   0.669E+00    0.119E+00
DAV:   3    -0.332220433838E+03    0.25114E-02   -0.68850E-02  3032   0.270E+00    0.930E-01
DAV:   4    -0.332218071049E+03    0.23628E-02   -0.19462E-02  2520   0.162E+00    0.692E-01
DAV:   5    -0.332216648576E+03    0.14225E-02   -0.51527E-03  1636   0.945E-01    0.533E-01
DAV:   6    -0.332215856414E+03    0.79216E-03   -0.16263E-03  1104   0.694E-01    0.397E-01
DAV:   7    -0.332215462331E+03    0.39408E-03   -0.10267E-03  1032   0.602E-01    0.305E-01
DAV:   8    -0.332215305200E+03    0.15713E-03   -0.10090E-03  1020   0.554E-01    0.224E-01
DAV:   9    -0.332215263622E+03    0.41578E-04   -0.90642E-04  1008   0.567E-01    0.174E-01
DAV:  10    -0.332215289969E+03   -0.26346E-04   -0.93229E-04   972   0.508E-01    0.126E-01
DAV:  11    -0.332215339436E+03   -0.49468E-04   -0.81672E-04   940   0.556E-01    0.993E-02
DAV:  12    -0.332215406337E+03   -0.66901E-04   -0.82086E-04   936   0.460E-01    0.716E-02
DAV:  13    -0.332215468301E+03   -0.61964E-04   -0.68652E-04   936   0.522E-01    0.579E-02
DAV:  14    -0.332215528021E+03   -0.59720E-04   -0.62855E-04   924   0.410E-01
   1 F= -.33221553E+03 E0= -.33221553E+03  d E =-.589722E-20
```

```
* Integrated atomic properties
# Integrable properties 1 to 4
# Id   cp   ncp   Name  Z   mult     Volume            Pop             Lap          electrons
  1    1    1      F    9   --   1.13913339E+02  9.87398633E+00  2.09491834E-01  7.78954631E+00
  2    2    2      F    9   --   1.14389598E+02  9.84470637E+00  8.20881460E-01  7.81098131E+00
  3    3    3      F    9   --   8.95868944E+01  9.80166832E+00 -6.03324144E-03  7.78327366E+00
  4    4    4      F    9   --   9.13202660E+01  9.72578564E+00  1.50554021E-01  7.77867977E+00
  5    5    5      F    9   --   9.36528483E+01  9.78887746E+00  5.90332209E-01  7.79353081E+00
  6    6    6      F    9   --   9.84461087E+01  9.87440209E+00  4.28183662E-02  7.81573026E+00
  7    7    7      F    9   --   9.85115624E+01  9.70372760E+00 -1.04273185E-01  7.76648290E+00
  8    8    8      F    9   --   1.03805385E+02  9.79472216E+00  1.68907789E+00  7.77007966E+00
  9    9    9      F    9   --   1.10727523E+02  9.75178113E+00 -1.79898244E+00  7.78514722E+00
  10   10   10     F    9   --   9.89215881E+01  9.80709585E+00  3.21614487E-02  7.79856112E+00
  11   11   11     F    9   --   9.08512939E+01  9.80950642E+00 -2.83331824E-01  7.78966339E+00
  12   12   12     F    9   --   1.13655263E+02  9.75467839E+00 -3.48395679E-01  7.79562344E+00
  13   13   13     F    9   --   1.16509371E+02  9.81738055E+00 -7.33054181E-01  7.80991233E+00
  14   14   14     F    9   --   9.30916839E+01  9.72133305E+00 -1.21793659E-01  7.79886800E+00
  15   15   15     F    9   --   9.11731521E+01  9.76236380E+00  2.77994733E-02  7.79864380E+00
  16   16   16     F    9   --   1.00403135E+02  9.72513020E+00  1.76411379E-01  7.75647332E+00
  17   17   17     F    9   --   9.46948245E+01  9.90009253E+00 -1.60173884E-01  7.80209476E+00
  18   18   18     F    9   --   9.51745680E+01  9.81604264E+00  2.02763513E+00  7.79858983E+00
  19   19   19     F    9   --   1.14387538E+02  9.77339116E+00 -4.02883821E-01  7.78982389E+00
  20   20   20     F    9   --   1.06473536E+02  9.75241440E+00  6.37464702E-01  7.75874025E+00
  21   21   21     F    9   --   9.53946574E+01  9.77078054E+00  1.03967852E-01  7.80306064E+00
  22   22   22     F    9   --   9.65318648E+01  9.78171123E+00  8.31526597E-01  7.80515628E+00
  23   23   23     F    9   --   1.13614088E+02  1.01269767E+01 -1.34324733E+00  7.78816851E+00
  24   24   24     F    9   --   1.09035755E+02  9.69454464E+00  1.69895691E-01  7.76560395E+00
  25   25   25     F    9   --   9.59928794E+01  9.77249079E+00  5.03207565E-02  7.80155190E+00
  26   26   26     F    9   --   8.31470774E+01  9.84028182E+00 -3.94864601E-02  7.77889818E+00
  27   27   27     F    9   --   9.24974001E+01  9.78836558E+00  4.47918526E-01  7.80179280E+00
  28   28   28     F    9   --   9.42808595E+01  9.82533578E+00  1.02722553E-01  7.80216923E+00
  29   29   29     F    9   --   9.87660775E+01  9.80364558E+00  2.19487683E-01  7.76322787E+00
  30   30   30     F    9   --   1.10261682E+02  9.72810231E+00  2.85221525E-03  7.78148113E+00
  31   31   31     F    9   --   1.14973036E+02  9.72249663E+00 -2.04507502E-01  7.79764179E+00
  32   32   32     F    9   --   9.65721167E+01  9.77672107E+00 -1.95305918E-02  7.79960621E+00
  33   33   33     F    9   --   9.50456996E+01  9.77854577E+00 -1.80088735E-01  7.81221114E+00
  34   34   34     Mg   12  --   3.15208228E+01  1.01272560E+01  5.62671280E-02  2.78475742E-01
  35   35   35     Mg   12  --   3.14586674E+01  1.00948822E+01  1.11776483E-01  2.78621058E-01
  36   36   36     Mg   12  --   3.18030645E+01  1.00665960E+01  2.40325619E-01  2.73939687E-01
  37   37   37     Sc   21  --   5.37170267E+01  1.82270690E+01  2.92468277E-01  8.66715133E+00
  38   38   38     Sc   21  --   5.43434663E+01  1.83510561E+01  3.62456924E-01  8.66824240E+00
  39   39   39     Sc   21  --   5.45716673E+01  1.78043915E+01 -9.33254369E-03  8.66638042E+00
  40   40   40     In   49  --   7.25953734E+01  5.15368951E+01 -2.23751415E+00  1.07430537E+01
  41   41   41     In   49  --   7.27090163E+01  4.56061866E+01 -8.39052143E-01  1.07417040E+01
  42   42   42     In   49  --   7.19608797E+01  4.52460456E+01 -7.54458033E-01  1.07379923E+01
  43   43   43     Sm   62  --   1.00786846E+02  5.97679995E+01  1.56606015E-01  8.61935636E+00
  44   44   44     Sm   62  --   1.00273971E+02  5.73704517E+01 -2.56580740E-01  8.61536712E+00
  45   45   45     Sm   62  --   9.79328118E+01  5.61951433E+01  2.89499902E-01  8.61870148E+00
------------------------------------------------------------------------------------------------
  Sum                            4.09947628E+03  7.23603057E+02 -3.58579832E-12  3.42000001E+02
```

The error bar is the root of the sum of the squares of the two changes in each element's mean. It covers the settings and the choice between these two functionals, and not the choice of how to divide space.

| Element | First run (e) | Lighter settings (e) | HSE06 (e) | ± |
| --- | --- | --- | --- | --- |
| Sm | +2.363 | +2.366 | +2.382 | 0.016 |
| Mg | +1.727 | +1.726 | +1.723 | 0.003 |
| Sc | +2.279 | +2.282 | +2.333 | 0.051 |
| In | +2.236 | +2.238 | +2.259 | 0.021 |
| F | -0.782 | -0.783 | -0.791 | 0.008 |

Hirshfeld's rule divides space otherwise. It shares the density at each point among the atoms in proportion to their free, neutral densities, and usually gives smaller charges. Here it was applied to the smooth valence density of the first run.

```
* Integrated atomic properties
# Integrable properties 1 to 4
# Id   cp   ncp   Name  Z   mult     Volume            Pop             Lap          electrons
  1    1    1      F    9   --   6.61924320E+01  9.28943327E+00 -2.11521782E+00  7.28098739E+00
  2    2    2      F    9   --   6.65469534E+01  9.28878052E+00 -2.19073962E+00  7.25285831E+00
  3    3    3      F    9   --   5.74142520E+01  9.28977924E+00 -2.27795750E+00  7.24184454E+00
  4    4    4      F    9   --   5.92704387E+01  9.26105614E+00 -2.26504010E+00  7.23352501E+00
  5    5    5      F    9   --   5.88542662E+01  9.24353697E+00 -2.32623861E+00  7.24098723E+00
  6    6    6      F    9   --   5.92900482E+01  9.21148204E+00 -2.45292425E+00  7.21002548E+00
  7    7    7      F    9   --   6.12644627E+01  9.23326033E+00 -2.25563595E+00  7.22146051E+00
  8    8    8      F    9   --   6.42679596E+01  9.24685233E+00 -2.14476987E+00  7.24030719E+00
  9    9    9      F    9   --   6.45840515E+01  9.24418383E+00 -2.23419483E+00  7.24262374E+00
  10   10   10     F    9   --   6.11796911E+01  9.41529527E+00 -2.22708031E+00  7.27169218E+00
  11   11   11     F    9   --   5.82769982E+01  9.27890223E+00 -2.24985023E+00  7.26439805E+00
  12   12   12     F    9   --   6.65056325E+01  9.18896758E+00 -2.24490657E+00  7.21794034E+00
  13   13   13     F    9   --   6.73356243E+01  9.31026815E+00 -2.18449853E+00  7.25343251E+00
  14   14   14     F    9   --   5.86121490E+01  9.22107440E+00 -2.42828390E+00  7.18935648E+00
  15   15   15     F    9   --   5.81321500E+01  9.17778416E+00 -2.42941965E+00  7.18870255E+00
  16   16   16     F    9   --   6.42644692E+01  9.23391557E+00 -2.12787262E+00  7.21831822E+00
  17   17   17     F    9   --   5.93722925E+01  9.24283154E+00 -2.38040464E+00  7.20906214E+00
  18   18   18     F    9   --   5.93376197E+01  9.21399093E+00 -2.35981478E+00  7.20722792E+00
  19   19   19     F    9   --   6.81699018E+01  9.22617678E+00 -2.17462921E+00  7.21899234E+00
  20   20   20     F    9   --   6.64950944E+01  9.23246194E+00 -2.10268492E+00  7.22099839E+00
  21   21   21     F    9   --   5.92464289E+01  9.21624828E+00 -2.42668999E+00  7.19430961E+00
  22   22   22     F    9   --   5.96242786E+01  9.26158636E+00 -2.44219019E+00  7.19283837E+00
  23   23   23     F    9   --   6.67413277E+01  9.20889080E+00 -2.21857319E+00  7.20661408E+00
  24   24   24     F    9   --   6.59267192E+01  9.20760851E+00 -2.18338654E+00  7.21899606E+00
  25   25   25     F    9   --   5.91415282E+01  9.20305883E+00 -2.44637291E+00  7.18777894E+00
  26   26   26     F    9   --   5.46453991E+01  9.24275508E+00 -2.34912779E+00  7.23333093E+00
  27   27   27     F    9   --   5.83195274E+01  9.21849033E+00 -2.44269461E+00  7.19000989E+00
  28   28   28     F    9   --   5.87699247E+01  9.26321187E+00 -2.44310114E+00  7.19052051E+00
  29   29   29     F    9   --   6.29284720E+01  9.29799928E+00 -2.15682492E+00  7.23268245E+00
  30   30   30     F    9   --   6.48717950E+01  9.19962635E+00 -2.27179055E+00  7.22320588E+00
  31   31   31     F    9   --   6.70001548E+01  9.19392995E+00 -2.23679411E+00  7.22409911E+00
  32   32   32     F    9   --   5.94463981E+01  9.25723458E+00 -2.44254138E+00  7.18864578E+00
  33   33   33     F    9   --   5.86900304E+01  9.20983798E+00 -2.42852538E+00  7.20953644E+00
  34   34   34     Mg   12  --   1.27974973E+02  1.14876851E+01  5.34033957E+00  1.69378964E+00
  35   35   35     Mg   12  --   1.25431120E+02  1.15758449E+01  5.30238466E+00  1.68734956E+00
  36   36   36     Mg   12  --   1.28181119E+02  1.15834625E+01  5.38335607E+00  1.68218890E+00
  37   37   37     Sc   21  --   1.67602881E+02  1.97909302E+01  6.91776289E+00  1.03604049E+01
  38   38   38     Sc   21  --   1.76166816E+02  2.14113612E+01  7.14257863E+00  1.03892043E+01
  39   39   39     Sc   21  --   1.73015274E+02  1.98108534E+01  7.06405803E+00  1.03718001E+01
  40   40   40     In   49  --   1.62279554E+02  4.68401384E+01  5.94907278E+00  1.22919891E+01
  41   41   41     In   49  --   1.65730347E+02  4.70705928E+01  5.98583777E+00  1.22843528E+01
  42   42   42     In   49  --   1.66096954E+02  4.67607238E+01  5.95904775E+00  1.22731785E+01
  43   43   43     Sm   62  --   2.23041822E+02  5.96438303E+01  6.78983128E+00  1.02015150E+01
  44   44   44     Sm   62  --   2.26407384E+02  5.92801983E+01  6.90380607E+00  1.02169199E+01
  45   45   45     Sm   62  --   2.16829569E+02  6.08298345E+01  6.92270110E+00  1.02299973E+01
------------------------------------------------------------------------------------------------
  Sum                            4.09947628E+03  7.21115967E+02  3.98259203E-11  3.41999999E+02
```

critic2 took 32.1 s, reading the grids included, with 16 threads (AMD EPYC).

| Element | Valence | Mean N | Hirshfeld charge (e) | Bader charge (e) |
| --- | --- | --- | --- | --- |
| Sm | 11 | 10.216 | +0.784 | +2.363 |
| Mg | 2 | 1.688 | +0.312 | +1.727 |
| Sc | 11 | 10.374 | +0.626 | +2.279 |
| In | 13 | 12.283 | +0.717 | +2.236 |
| F | 7 | 7.222 | -0.222 | -0.782 |

The nominal charges are oxidation states that were assumed with the composition, and not calculated, so they need not be this structure's. Against them the mean Bader charges are Sm +2.36 for +3 (79%), Mg +1.73 for +2 (86%), Sc +2.28 for +3 (76%), In +2.24 for +3 (75%) and F -0.78 for -1 (78%).

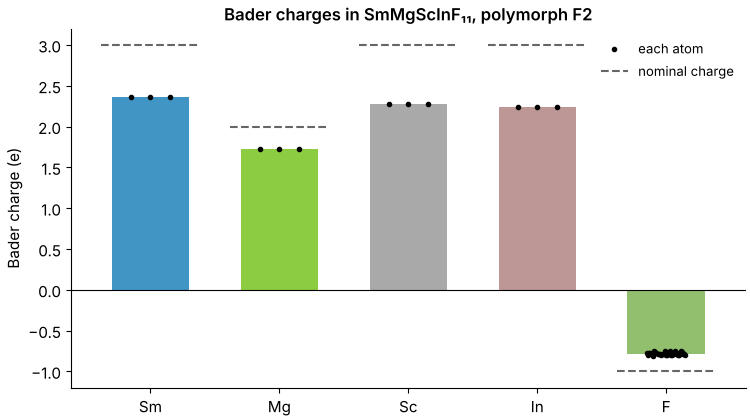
The Bader charge of each atom (dots) and each element's mean (bars), with the assumed nominal charges (dashed).

Neighbours are pairs with no third atom in the sphere that they span, and within 1.2 times either atom's nearest distance, with each distance scaled by the two covalent radii. A contact with under a fifth of the density of the densest one between the same elements is left out, as is one whose line dips twice. Along each pair's straight line the density of all electrons was interpolated, and its least value found. That lies close to the bond critical point of an unbent bond. It is low where closed shells touch, and higher where electrons are shared. Its place divides the distance into two radii.

| Pair | Distance (Å) | In the cell | Least density (e/Å³) | First radius (Å) | Second radius (Å) |
| --- | --- | --- | --- | --- | --- |
| In3–F23 | 2.016 | 1 | 0.641 | 1.05 | 0.97 |
| In2–F19 | 2.031 | 1 | 0.617 | 1.06 | 0.97 |
| In3–F24 | 2.050 | 1 | 0.581 | 1.07 | 0.98 |
| In1–F16 | 2.067 | 1 | 0.556 | 1.07 | 0.99 |
| In1–F8 | 2.070 | 1 | 0.559 | 1.08 | 0.99 |
| In2–F16 | 2.077 | 1 | 0.539 | 1.08 | 1.00 |
| In1–F20 | 2.082 | 1 | 0.534 | 1.08 | 1.00 |
| In2–F20 | 2.082 | 1 | 0.534 | 1.08 | 1.00 |
| In3–F29 | 2.085 | 1 | 0.526 | 1.08 | 1.00 |
| In1–F18 | 2.137 | 1 | 0.472 | 1.11 | 1.03 |
| In1–F4 | 2.144 | 1 | 0.466 | 1.11 | 1.03 |
| In1–F17 | 2.170 | 1 | 0.433 | 1.13 | 1.04 |
| In2–F14 | 2.190 | 1 | 0.417 | 1.14 | 1.05 |
| In2–F15 | 2.196 | 1 | 0.411 | 1.14 | 1.05 |
| In3–F32 | 2.199 | 1 | 0.409 | 1.14 | 1.06 |
| In3–F28 | 2.200 | 1 | 0.400 | 1.14 | 1.06 |
| In2–F22 | 2.201 | 1 | 0.400 | 1.14 | 1.06 |
| In3–F27 | 2.202 | 1 | 0.397 | 1.15 | 1.06 |
| In3–F25 | 2.203 | 1 | 0.405 | 1.15 | 1.06 |
| In2–F21 | 2.210 | 1 | 0.392 | 1.15 | 1.06 |
| In1–F3 | 2.216 | 1 | 0.385 | 1.15 | 1.06 |
| Sc2–F12 | 1.949 | 1 | 0.633 | 0.99 | 0.96 |
| Sc3–F31 | 1.958 | 1 | 0.620 | 1.00 | 0.96 |
| Sc2–F29 | 1.997 | 1 | 0.546 | 1.02 | 0.98 |
| Sc1–F9 | 1.999 | 1 | 0.553 | 1.02 | 0.98 |
| Sc1–F7 | 2.001 | 1 | 0.541 | 1.02 | 0.98 |
| Sc1–F30 | 2.002 | 1 | 0.541 | 1.02 | 0.98 |
| Sc3–F7 | 2.003 | 1 | 0.541 | 1.02 | 0.98 |
| Sc2–F24 | 2.008 | 1 | 0.525 | 1.02 | 0.98 |
| Sc3–F30 | 2.030 | 1 | 0.503 | 1.04 | 0.99 |
| Sc1–F26 | 2.079 | 1 | 0.446 | 1.04 | 1.04 |
| Sc1–F33 | 2.126 | 1 | 0.394 | 1.06 | 1.06 |
| Sc1–F6 | 2.130 | 1 | 0.389 | 1.06 | 1.06 |
| Sc3–F27 | 2.146 | 1 | 0.376 | 1.07 | 1.07 |
| Sc2–F15 | 2.151 | 1 | 0.362 | 1.08 | 1.08 |
| Sc2–F21 | 2.155 | 1 | 0.367 | 1.08 | 1.08 |
| Sc3–F28 | 2.155 | 1 | 0.367 | 1.08 | 1.08 |
| Sc2–F14 | 2.166 | 1 | 0.348 | 1.08 | 1.08 |
| Sc3–F32 | 2.166 | 1 | 0.351 | 1.08 | 1.08 |
| Sc3–F25 | 2.173 | 1 | 0.343 | 1.09 | 1.09 |
| Sc1–F5 | 2.175 | 1 | 0.344 | 1.09 | 1.09 |
| Sc2–F22 | 2.180 | 1 | 0.343 | 1.09 | 1.09 |
| Sm2–F13 | 2.178 | 1 | 0.552 | 1.20 | 0.98 |
| Sm1–F2 | 2.190 | 1 | 0.538 | 1.20 | 0.99 |
| Sm1–F1 | 2.221 | 1 | 0.496 | 1.22 | 1.00 |
| Sm2–F1 | 2.239 | 1 | 0.475 | 1.23 | 1.01 |
| Sm3–F8 | 2.247 | 1 | 0.458 | 1.24 | 1.01 |
| Sm3–F9 | 2.255 | 1 | 0.450 | 1.24 | 1.01 |
| Sm3–F10 | 2.287 | 1 | 0.428 | 1.23 | 1.05 |
| Sm1–F5 | 2.294 | 1 | 0.416 | 1.24 | 1.06 |
| Sm1–F26 | 2.297 | 1 | 0.406 | 1.24 | 1.06 |
| Sm3–F26 | 2.301 | 1 | 0.403 | 1.24 | 1.06 |
| Sm2–F3 | 2.313 | 1 | 0.393 | 1.25 | 1.06 |
| Sm3–F11 | 2.322 | 1 | 0.388 | 1.25 | 1.07 |
| Sm3–F3 | 2.334 | 1 | 0.373 | 1.26 | 1.07 |
| Sm2–F11 | 2.338 | 1 | 0.369 | 1.26 | 1.08 |
| Sm2–F4 | 2.369 | 1 | 0.341 | 1.28 | 1.09 |
| Sm3–F4 | 2.386 | 1 | 0.326 | 1.29 | 1.10 |
| Sm1–F11 | 2.405 | 1 | 0.310 | 1.30 | 1.11 |
| Sm1–F6 | 2.406 | 1 | 0.314 | 1.30 | 1.11 |
| Sm2–F17 | 2.409 | 1 | 0.311 | 1.30 | 1.11 |
| Sm3–F5 | 2.410 | 1 | 0.308 | 1.30 | 1.11 |
| Sm2–F18 | 2.459 | 1 | 0.274 | 1.33 | 1.13 |
| Sm1–F10 | 2.460 | 1 | 0.271 | 1.33 | 1.13 |
| Sm1–F33 | 2.462 | 1 | 0.272 | 1.33 | 1.13 |
| Sm2–F10 | 2.472 | 1 | 0.264 | 1.33 | 1.14 |
| Mg2–F2 | 1.907 | 1 | 0.358 | 0.86 | 1.05 |
| Mg1–F13 | 1.910 | 1 | 0.353 | 0.86 | 1.05 |
| Mg1–F12 | 1.934 | 1 | 0.325 | 0.87 | 1.06 |
| Mg2–F23 | 1.938 | 1 | 0.316 | 0.87 | 1.07 |
| Mg3–F19 | 1.958 | 1 | 0.300 | 0.88 | 1.08 |
| Mg3–F31 | 1.969 | 1 | 0.295 | 0.87 | 1.10 |
| Mg2–F33 | 1.971 | 1 | 0.295 | 0.87 | 1.10 |
| Mg3–F27 | 1.994 | 1 | 0.275 | 0.88 | 1.12 |
| Mg3–F15 | 1.998 | 1 | 0.273 | 0.88 | 1.12 |
| Mg1–F18 | 2.001 | 1 | 0.269 | 0.88 | 1.12 |
| Mg1–F17 | 2.003 | 1 | 0.267 | 0.88 | 1.12 |
| Mg3–F28 | 2.006 | 1 | 0.266 | 0.88 | 1.12 |
| Mg3–F14 | 2.009 | 1 | 0.265 | 0.88 | 1.13 |
| Mg1–F22 | 2.020 | 1 | 0.255 | 0.89 | 1.13 |
| Mg2–F25 | 2.022 | 1 | 0.254 | 0.89 | 1.13 |
| Mg1–F21 | 2.025 | 1 | 0.251 | 0.89 | 1.13 |
| Mg2–F6 | 2.026 | 1 | 0.251 | 0.89 | 1.13 |
| Mg2–F32 | 2.042 | 1 | 0.239 | 0.90 | 1.14 |

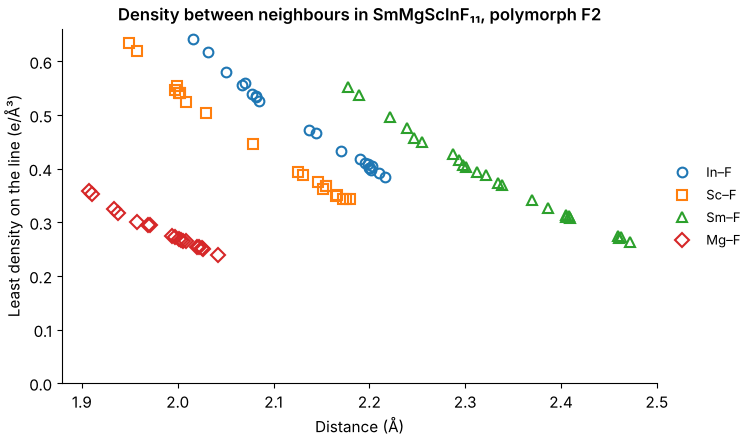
The least electron density on the straight line between each pair of neighbours, against their distance.

This is the density in e/Å³ along the densest contact of each pair of elements, against the share of the way from the first atom to the second.

| Share | In–F, 2.02 Å | Sc–F, 1.95 Å | Sm–F, 2.18 Å | Mg–F, 1.91 Å |
| --- | --- | --- | --- | --- |
| 0.15 | 31.9 | 12.8 | 59.3 | 20.1 |
| 0.20 | 20.5 | 7.71 | 18.8 | 8.92 |
| 0.25 | 12.2 | 5.67 | 7.2 | 3.76 |
| 0.30 | 6.16 | 3.6 | 3.92 | 1.59 |
| 0.35 | 3 | 2.11 | 2.39 | 0.733 |
| 0.40 | 1.52 | 1.22 | 1.45 | 0.423 |
| 0.45 | 0.884 | 0.782 | 0.902 | 0.358 |
| 0.50 | 0.661 | 0.636 | 0.626 | 0.425 |
| 0.55 | 0.669 | 0.696 | 0.552 | 0.605 |
| 0.60 | 0.865 | 0.953 | 0.656 | 0.938 |
| 0.65 | 1.3 | 1.47 | 0.98 | 1.51 |
| 0.70 | 2.09 | 2.37 | 1.64 | 2.47 |
| 0.75 | 3.46 | 3.89 | 2.87 | 4.08 |
| 0.80 | 5.73 | 6.34 | 5.06 | 6.6 |
| 0.85 | 9.02 | 9.77 | 8.53 | 10.1 |

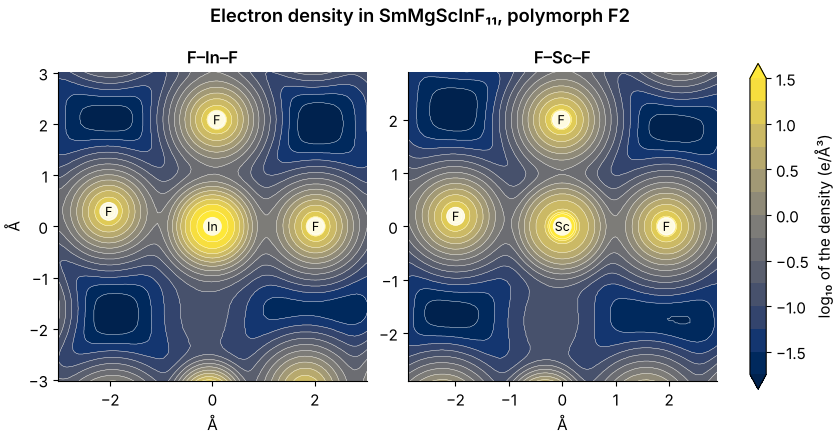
The density of all electrons in planes through F–In–F and F–Sc–F, with contours a quarter of a decade apart. Atoms within 0.35 Å of a plane are labelled.

The electron localisation function, ELF, is near 1 where electrons pair, 0.5 in a uniform gas, and near 0 between closed shells. It was found from the smooth valence orbitals on a grid of 36×40×100 points, so it is only qualitative near a nucleus, and means nothing inside the cores. These are its values along the same lines.

| Share | In–F | Sc–F | Sm–F | Mg–F |
| --- | --- | --- | --- | --- |
| 0.25 | 0.04 | 0.86 | 0.68 | 0.04 |
| 0.30 | 0.10 | 0.86 | 0.74 | 0.12 |
| 0.35 | 0.16 | 0.74 | 0.75 | 0.25 |
| 0.40 | 0.18 | 0.46 | 0.68 | 0.41 |
| 0.45 | 0.15 | 0.20 | 0.47 | 0.55 |
| 0.50 | 0.14 | 0.13 | 0.24 | 0.66 |
| 0.55 | 0.23 | 0.25 | 0.18 | 0.74 |
| 0.60 | 0.47 | 0.51 | 0.31 | 0.80 |
| 0.65 | 0.71 | 0.74 | 0.58 | 0.83 |
| 0.70 | 0.80 | 0.82 | 0.78 | 0.84 |
| 0.75 | 0.81 | 0.82 | 0.82 | 0.83 |

| Pair | Mean ELF where the density is least |
| --- | --- |
| In–F | 0.12 |
| Sc–F | 0.10 |
| Sm–F | 0.12 |
| Mg–F | 0.49 |

Only the outer shell of Mg counts in this ELF, which raises it beside that element even where a bond is ionic. A high value there doesn't show covalent bonding.

Its maxima above 0.6 that lie over 0.45 Å from every nucleus mark bonding pairs, lone pairs, or the closed outer shell of an anion or a cation. One this close to a heavy atom can lie inside its core. In a void with almost no density the function is unreliable. Those over 0.5 Å beyond the nearest atom's covalent radius aren't listed. This is the highest beside each site.

| Nearest site | ELF | Fractional position | Distance (Å) | Next nearest | Its distance (Å) |
| --- | --- | --- | --- | --- | --- |
| Sc3 | 0.88 | 0.500 0.500 0.190 | 0.54 | F27 | 1.73 |
| Sc2 | 0.88 | 0.861 0.950 0.380 | 0.54 | F29 | 1.67 |
| Sc1 | 0.88 | 0.056 0.575 0.990 | 0.54 | F33 | 1.61 |
| F20 | 0.85 | 0.000 0.525 0.500 | 0.58 | In2 | 2.25 |
| F16 | 0.85 | 0.500 0.450 0.580 | 0.56 | In2 | 2.19 |
| F32 | 0.85 | 0.694 0.850 0.120 | 0.55 | Mg2 | 1.52 |
| F21 | 0.85 | 0.472 0.150 0.490 | 0.59 | Mg1 | 1.44 |
| F23 | 0.85 | 0.167 0.025 0.100 | 0.55 | Mg2 | 1.97 |
| F25 | 0.85 | 0.694 0.150 0.120 | 0.55 | Mg2 | 1.48 |
| F14 | 0.85 | 0.944 0.350 0.350 | 0.59 | Mg3 | 1.47 |
| F18 | 0.85 | 0.167 0.175 0.580 | 0.56 | Mg1 | 1.50 |
| F27 | 0.85 | 0.222 0.350 0.260 | 0.59 | Mg3 | 1.47 |
| F4 | 0.85 | 0.694 0.650 0.670 | 0.53 | In1 | 2.37 |
| F15 | 0.85 | 0.944 0.650 0.350 | 0.62 | Mg3 | 1.39 |
| F8 | 0.85 | 0.333 0.625 0.720 | 0.55 | In1 | 2.21 |
| F28 | 0.85 | 0.222 0.675 0.260 | 0.57 | Mg3 | 1.53 |
| F6 | 0.85 | 0.944 0.150 0.010 | 0.58 | Mg2 | 1.46 |
| F22 | 0.85 | 0.472 0.875 0.490 | 0.59 | Mg1 | 1.44 |
| F19 | 0.85 | 0.333 0.600 0.380 | 0.56 | Mg3 | 2.01 |
| F33 | 0.85 | 0.972 0.850 0.020 | 0.53 | Mg2 | 1.46 |
| F24 | 0.85 | 0.500 0.050 0.330 | 0.56 | Sc2 | 2.07 |
| F17 | 0.85 | 0.194 0.850 0.590 | 0.54 | Mg1 | 1.51 |
| F29 | 0.85 | 0.000 0.975 0.280 | 0.56 | Sc2 | 2.11 |
| F3 | 0.85 | 0.000 0.325 0.740 | 0.54 | In1 | 2.18 |
| F13 | 0.85 | 0.500 0.050 0.590 | 0.57 | Mg1 | 1.36 |
| F5 | 0.84 | 0.472 0.375 0.940 | 0.55 | F26 | 2.18 |
| F7 | 0.84 | 0.750 0.575 0.050 | 0.57 | Sc3 | 2.10 |
| F10 | 0.84 | 0.417 0.175 0.770 | 0.53 | F1 | 2.34 |
| F12 | 0.84 | 0.139 0.000 0.490 | 0.57 | Mg1 | 1.36 |
| F30 | 0.84 | 0.222 0.550 0.100 | 0.57 | Sc1 | 2.11 |
| F26 | 0.84 | 0.417 0.625 0.890 | 0.56 | Sm3 | 1.77 |
| F2 | 0.84 | 0.667 0.975 0.010 | 0.57 | Mg2 | 1.37 |
| F9 | 0.84 | 0.972 0.500 0.860 | 0.56 | Sc1 | 2.25 |
| F11 | 0.84 | 0.694 0.800 0.830 | 0.54 | Sm3 | 2.11 |
| F31 | 0.84 | 0.889 0.500 0.260 | 0.60 | Mg3 | 1.38 |
| F1 | 0.84 | 0.028 0.900 0.810 | 0.53 | F11 | 2.20 |
| Sm1 | 0.80 | 0.222 0.100 0.890 | 0.84 | F1 | 1.96 |
| Sm2 | 0.79 | 0.861 0.050 0.660 | 0.79 | F18 | 1.82 |
| Sm3 | 0.79 | 0.639 0.425 0.840 | 0.80 | F9 | 1.80 |

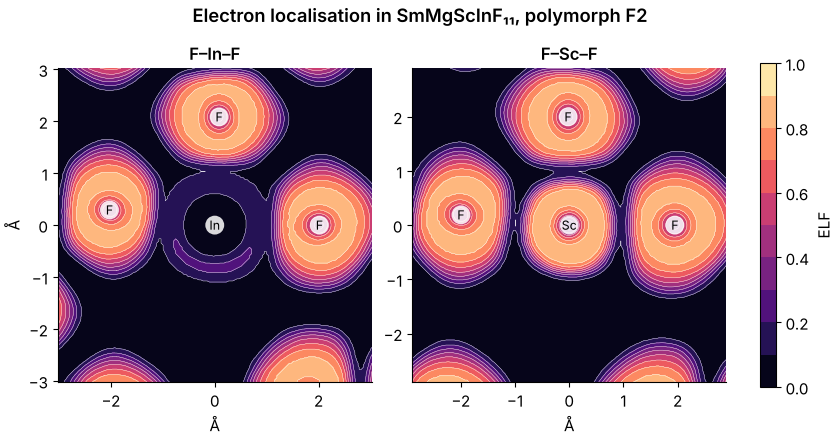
The electron localisation function of the valence electrons in planes through F–In–F and F–Sc–F. Atoms within 0.35 Å of a plane are labelled, and values inside their cores mean nothing. Any specks or ragged edges where the density is low are numerical noise.

VASP averages an electron's electrostatic energy in the smooth density over a small sphere round each nucleus. Between atoms of one element, a lower energy tends to bind the core electrons more tightly. It isn't a core level, which also feels exchange and correlation, and the true shape of the atom's own shells inside its sphere. So calculated core levels can split by more or less. These are VASP's values in eV, with the atoms in order of atomic number.

```
 average (electrostatic) potential at core
       1-119.7125       2-119.3430       3-120.5580       4-120.5929       5-120.3487
       6-120.2534       7-120.2559       8-120.0192       9-120.1536      10-119.9564
      11-120.0808      12-119.9301      13-119.5393      14-120.5279      15-120.5269
      16-120.2926      17-120.2905      18-120.3330      19-119.8176      20-120.2768
      21-120.4689      22-120.4596      23-119.8683      24-120.4186      25-120.4764
      26-120.5837      27-120.5473      28-120.5453      29-120.0324      30-120.3408
      31-119.9111      32-120.4780      33-120.0356      34 -40.7248      35 -40.6538
      36 -40.9602      37-105.9872      38-106.0432      39-106.1242      40 -81.5726
      41 -81.6210      42 -81.5598      43 -39.4644      44 -39.5845      45 -39.5438
```

| Site | Energy at the core (eV) | Below the element's mean (eV) | Madelung potential of the Bader charges (V) | Of the nominal charges (V) |
| --- | --- | --- | --- | --- |
| Sm1 | -39.464 | -0.07 | -21.00 | -26.79 |
| Sm2 | -39.584 | +0.05 | -20.86 | -26.53 |
| Sm3 | -39.544 | +0.01 | -20.85 | -26.62 |
| Mg1 | -40.725 | -0.05 | -19.56 | -23.51 |
| Mg2 | -40.654 | -0.13 | -19.66 | -23.72 |
| Mg3 | -40.960 | +0.18 | -19.41 | -23.31 |
| Sc1 | -105.987 | -0.06 | -22.89 | -29.95 |
| Sc2 | -106.043 | -0.01 | -22.81 | -29.69 |
| Sc3 | -106.124 | +0.07 | -22.71 | -29.62 |
| In1 | -81.573 | -0.01 | -21.69 | -28.67 |
| In2 | -81.621 | +0.04 | -21.69 | -28.55 |
| In3 | -81.560 | -0.02 | -21.91 | -28.89 |
| F1 | -119.713 | -0.50 | +8.80 | +11.12 |
| F2 | -119.343 | -0.87 | +8.82 | +10.52 |
| F3 | -120.558 | +0.35 | +10.09 | +13.10 |
| F4 | -120.593 | +0.38 | +9.83 | +12.84 |
| F5 | -120.349 | +0.14 | +9.89 | +12.64 |
| F6 | -120.253 | +0.04 | +10.00 | +12.18 |
| F7 | -120.256 | +0.04 | +9.09 | +12.14 |
| F8 | -120.019 | -0.19 | +8.75 | +11.56 |
| F9 | -120.154 | -0.06 | +9.23 | +11.94 |
| F10 | -119.956 | -0.25 | +9.38 | +11.78 |
| F11 | -120.081 | -0.13 | +9.33 | +11.72 |
| F12 | -119.930 | -0.28 | +9.28 | +11.66 |
| F13 | -119.539 | -0.67 | +9.13 | +11.03 |
| F14 | -120.528 | +0.32 | +10.01 | +12.72 |
| F15 | -120.527 | +0.32 | +10.03 | +12.73 |
| F16 | -120.293 | +0.08 | +8.90 | +12.22 |
| F17 | -120.290 | +0.08 | +9.78 | +12.15 |
| F18 | -120.333 | +0.12 | +9.86 | +12.33 |
| F19 | -119.818 | -0.39 | +8.92 | +11.32 |
| F20 | -120.277 | +0.07 | +8.84 | +12.19 |
| F21 | -120.469 | +0.26 | +10.03 | +12.77 |
| F22 | -120.460 | +0.25 | +10.00 | +12.70 |
| F23 | -119.868 | -0.34 | +8.98 | +11.29 |
| F24 | -120.419 | +0.21 | +9.25 | +12.58 |
| F25 | -120.476 | +0.27 | +9.92 | +12.52 |
| F26 | -120.584 | +0.37 | +10.04 | +12.97 |
| F27 | -120.547 | +0.34 | +10.12 | +12.77 |
| F28 | -120.545 | +0.33 | +10.10 | +12.74 |
| F29 | -120.032 | -0.18 | +8.69 | +11.75 |
| F30 | -120.341 | +0.13 | +9.43 | +12.50 |
| F31 | -119.911 | -0.30 | +9.22 | +11.56 |
| F32 | -120.478 | +0.27 | +9.89 | +12.51 |
| F33 | -120.036 | -0.18 | +9.64 | +11.71 |

The Madelung potentials are Ewald sums over point charges at the other nuclei. A higher one binds electrons more tightly, but it leaves out the atom's own charge and the shapes of its neighbours, so it need not follow small shifts. Their energy, E = ½ Σ qV, is -8.85 eV per atom with the Bader charges and -14.53 with the nominal ones.

## Elastic constants of SmMgScInF11, polymorph F2

The elastic tensor says how hard the crystal is to deform in each way, and so whether it is mechanically stable, how stiff a polycrystal or a film of it would be, and how fast sound travels in it. It is found here by straining the cell a little, relaxing the atoms and reading the stress.

The runs' final points are from VASP's build patched-r9.

This polymorph has several orderings, and the values are for one of them: F2-67, 45 atoms in P1, standing for 94% of the weight at 300 K.

### The set-up

The calculations are in VASP, with the projector augmented-wave method, plane waves up to 600 eV and r²SCAN+rVV10. The cell has 45 atoms, and its k-mesh is 3×3×1, centred on Γ. There is no spin polarisation or spin–orbit coupling. The 4f electrons of Sm are frozen in the core, as in the trivalent ion, so any moment of theirs, its coupling to strain and any change of valence are left out. Every distorted cell keeps that mesh and the same Fourier grids, of which the finer is 120×144×360, so that the errors of the grids cancel between cells. VASP calculates one fixed geometry at a time, which is called a point, and a quasi-Newton optimiser outside it moves the atoms between points, with a first guess at the curvatures that it corrects as it goes. The first point of a run starts from rough orbitals in PBE.

These settings move the minimum a little, so the cell was relaxed again, from where an earlier relaxation had ended, and then the atoms alone. The points' volumes were 607.48, 595.40, 606.82, 606.17, 606.86, 606.78, 606.78, 606.78, 606.78, 606.78, 606.78, 606.78, 606.78, 606.78, 606.78 and 606.78 Å³. The second is a deliberate change, which tests the stress against the energy. A soft crystal's stress depends strongly on where its atoms sit, so the limit on forces is 3 meV/Å, or 6 after eight points. A relaxation that never meets its limits ends by calculating its best geometry again. VASP's input for the last of these points was:

```
ENCUT = 600
PREC = Normal
LASPH = True
GGA_COMPAT = False
LMAXMIX = 6
LREAL = False
ISIF = 2
ALGO = Normal
EDIFF = 2.25e-06
NELM = 100
NELMIN = 14
NBANDS = 212
ISMEAR = 0
SIGMA = 0.03
NGXF = 120
NGYF = 144
NGZF = 360
NGX = 36
NGY = 48
NGZ = 108
AMIX = 0.4
AMIX_MAG = 0.6
BMIX_MAG = 0.3
AMIN = 0.1
METAGGA = R2SCAN
LUSE_VDW = True
IVDW_NL = 2
BPARAM = 11.95
CPARAM = 0.0093
```

At the first point the electrons settled in these cycles, whose columns are the step, the energy in eV, its change, the change of the band energy, the number of evaluations, and the residuals of the orbitals and of the density:

```
DAV:   1    -0.473529258718E+03   -0.47353E+03   -0.81303E+00  4110   0.190E+01    0.346E+00
DAV:   2    -0.473313213510E+03    0.21605E+00   -0.98914E-01  4140   0.818E+00    0.176E+00
DAV:   3    -0.473308315864E+03    0.48976E-02   -0.20344E-01  4500   0.294E+00    0.167E+00
DAV:   4    -0.473308496753E+03   -0.18089E-03   -0.14990E-02  4260   0.763E-01    0.162E+00
DAV:   5    -0.473309407377E+03   -0.91062E-03   -0.61562E-03  4185   0.110E+00    0.378E-01
DAV:   6    -0.473307780007E+03    0.16274E-02   -0.94833E-03  4395   0.823E-01    0.387E-01
DAV:   7    -0.473307773875E+03    0.61327E-05   -0.12216E-03  4365   0.263E-01    0.291E-01
DAV:   8    -0.473307751384E+03    0.22491E-04   -0.15197E-04  4440   0.126E-01    0.139E-01
DAV:   9    -0.473307731564E+03    0.19820E-04   -0.24724E-04  4155   0.199E-01    0.512E-02
DAV:  10    -0.473307727846E+03    0.37175E-05   -0.64720E-05  4365   0.670E-02    0.326E-02
DAV:  11    -0.473307726028E+03    0.18184E-05   -0.30714E-06  1995   0.257E-02
```

For each point the next listing has VASP's last cycle, its energy in eV and its stress, and then the largest force. The stress is in kbar, in the order xx, yy, zz, xy, yz, zx, and is positive in compression. Below, stresses are multiplied by −0.1, to be in GPa and positive in tension, and are put in the order xx, yy, zz, yz, xz, xy.

```
point 1
DAV:  11    -0.473307726028E+03    0.18184E-05   -0.30714E-06  1995   0.257E-02
   1 F= -.47330773E+03 E0= -.47330773E+03  d E =-.276953E-28
  in kB      -4.58288    -4.96998    -4.90771    -0.02089     0.03467     0.10869
  largest force 29.2 meV/Å
point 2
DAV:  13    -0.473258836164E+03   -0.39068E-06   -0.61551E-06  2385   0.239E-02
   1 F= -.47325884E+03 E0= -.47325884E+03  d E =-.656288E-22
  in kB       7.46886     8.32717     7.61457     0.09301     0.23070    -0.23501
  largest force 46.9 meV/Å
point 3
DAV:  13    -0.473310342705E+03   -0.20254E-05   -0.23380E-06  2040   0.187E-02
   1 F= -.47331034E+03 E0= -.47331034E+03  d E =-.128881E-13
  in kB      -4.20952    -4.12686    -4.10494     0.05446     0.03424    -0.03861
  largest force 13.3 meV/Å
point 4
DAV:  16    -0.473312151817E+03   -0.10551E-05   -0.11864E-06  1665   0.142E-02
   1 F= -.47331215E+03 E0= -.47331215E+03  d E =-.273419E-35
  in kB      -5.39270    -4.97071    -4.68061     0.09683    -0.00558    -0.05686
  largest force 74.6 meV/Å
point 5
DAV:  12    -0.473312722273E+03    0.33298E-06   -0.29879E-06  1890   0.220E-02
   1 F= -.47331272E+03 E0= -.47331272E+03  d E =-.327682E-41
  in kB      -5.01168    -4.78768    -4.83850     0.00239    -0.02984    -0.07597
  largest force 18.8 meV/Å
point 6
DAV:   9    -0.473313037851E+03   -0.20670E-06   -0.14268E-05  2925   0.356E-02
   1 F= -.47331304E+03 E0= -.47331304E+03  d E =-.626843E-39
  in kB      -4.80052    -4.88004    -4.87177     0.00438    -0.00851    -0.01969
  largest force 10.1 meV/Å
point 7
DAV:   5    -0.473313041479E+03   -0.11089E-06   -0.14401E-06  1575   0.223E-02
   1 F= -.47331304E+03 E0= -.47331304E+03  d E =-.236761E-38
  in kB      -4.97092    -5.02402    -5.01598     0.00029    -0.01258    -0.01488
  largest force 9.1 meV/Å
point 8
DAV:  12    -0.473313010988E+03    0.15190E-05   -0.24833E-06  1650   0.177E-02
   1 F= -.47331301E+03 E0= -.47331301E+03  d E =-.171619E-35
  in kB      -5.78663    -5.40081    -5.59200     0.07347    -0.03198    -0.00838
  largest force 20.8 meV/Å
point 9
DAV:   9    -0.473313221704E+03   -0.49002E-06   -0.50103E-06  2160   0.236E-02
   1 F= -.47331322E+03 E0= -.47331322E+03  d E =-.805793E-37
  in kB      -5.56664    -5.23147    -5.42811     0.06645    -0.00535    -0.02945
  largest force 7.8 meV/Å
point 10
DAV:  13    -0.473313234825E+03    0.43517E-06   -0.39034E-06  1920   0.288E-02
   1 F= -.47331323E+03 E0= -.47331323E+03  d E =-.238736E-37
  in kB      -5.38756    -5.15860    -5.27948     0.00421    -0.01523    -0.01493
  largest force 5.3 meV/Å
point 11
DAV:  16    -0.473312561317E+03   -0.17331E-05   -0.13755E-06  1575   0.207E-02
   1 F= -.47331256E+03 E0= -.47331256E+03  d E =-.222664E-36
  in kB      -5.07925    -5.09665    -5.04501    -0.12395     0.00669     0.03520
  largest force 15.1 meV/Å
point 12
DAV:  14    -0.473313209954E+03   -0.87440E-06   -0.18390E-05  3360   0.237E-02
   1 F= -.47331321E+03 E0= -.47331321E+03  d E =-.377993E-37
  in kB      -5.91792    -5.74858    -5.78751    -0.01214    -0.01922     0.04942
  largest force 24.3 meV/Å
point 13
DAV:  14    -0.473313267141E+03   -0.36547E-07   -0.62732E-07  1350   0.134E-02
   1 F= -.47331327E+03 E0= -.47331327E+03  d E =-.728012E-36
  in kB      -5.55589    -5.20634    -5.36690     0.02133     0.01351     0.04477
  largest force 11.5 meV/Å
point 14
DAV:  14    -0.473313226898E+03    0.53653E-07   -0.36335E-07  1350   0.945E-03
   1 F= -.47331323E+03 E0= -.47331323E+03  d E =-.145745E-37
  in kB      -5.38831    -5.10898    -5.25409     0.00832    -0.03679    -0.00437
  largest force 7.0 meV/Å
point 15
DAV:  14    -0.473313300059E+03    0.40745E-08   -0.22025E-07  1350   0.681E-03
   1 F= -.47331330E+03 E0= -.47331330E+03  d E =-.110820E-36
  in kB      -5.49675    -5.21592    -5.35355     0.01932     0.00441    -0.01139
  largest force 2.4 meV/Å
point 16
DAV:  14    -0.473313300162E+03   -0.37180E-08   -0.38164E-08  1350   0.312E-03
   1 F= -.47331330E+03 E0= -.47331330E+03  d E =-.114376E-36
  in kB      -5.51481    -5.23354    -5.37170     0.01987     0.00460    -0.01078
  largest force 2.4 meV/Å
```

The last point's cell, and its atoms' positions in Å and forces in eV/Å, follow. The atoms are in the order 33 F, 3 Mg, 3 Sc, 3 In and 3 Sm.

```
  volume of cell :      606.78
      direct lattice vectors                 reciprocal lattice vectors
     5.436280582 -0.000368319  0.001418471     0.183953600 -0.002648193 -0.017174579
     0.097352491  6.758264062  0.000649622     0.000010267  0.147966933 -0.000927544
     1.543489620  0.103425332 16.516071959    -0.000015799 -0.000005593  0.060548596

 POSITION                                       TOTAL-FORCE (eV/Angst)
 -----------------------------------------------------------------------------------
      1.74011      6.51649     13.27141        -0.000513      0.001761      0.001004
      4.74379      6.77746     16.45363         0.000098     -0.000570     -0.000946
      6.09643      2.29817     12.13523        -0.000504     -0.000079      0.000022
      5.31999      4.52217     11.37559         0.000778     -0.000187      0.000372
      3.63708      2.31783     15.25338        -0.000970     -0.000537     -0.000167
      1.60491      1.43800     16.32183         0.000669      0.000616      0.000291
      4.45755      3.42307      1.01771        -0.000203     -0.000241     -0.000624
      2.72088      3.88468     12.10480        -0.000302      0.000481     -0.000122
      6.42274      3.50430     14.63177        -0.000254      0.000577      0.000296
      3.91539      1.33319     12.93313         0.000790      0.000208     -0.000343
      4.66520      5.80325     13.42459        -0.001013     -0.001770     -0.001227
      1.13860      6.78135      7.75706         0.000525      0.000799     -0.001331
      4.02418      0.34367     10.14640         0.000050      0.000732      0.001912
      5.41496      2.18889      6.23468         0.000929      0.000617      0.000252
      5.37141      4.74699      6.15907        -0.000531     -0.000981      0.000191
      3.25799      3.40548      9.35382         0.000437     -0.000316      0.000530
      1.76740      5.64155     10.17151         0.000192      0.000127      0.000197
      1.49747      1.40989     10.02148        -0.000680      0.000042     -0.000767
      2.52776      3.54403      6.28307         0.000319     -0.000017      0.000669
      5.86674      3.55771      8.68306         0.000496     -0.001015     -0.001223
      3.65559      1.34003      7.67626        -0.000226      0.000371     -0.000849
      3.80221      5.62909      7.81384         0.001234     -0.000588      0.000428
      0.82145      0.13516      2.10477         0.000654      0.000094     -0.000160
      3.52794      0.05277      5.12475        -0.000998     -0.000771     -0.000858
      3.63466      1.31805      2.30357        -0.000240     -0.000346     -0.000036
      3.47166      4.61226     15.13688         0.000601      0.000860     -0.000178
      2.06055      2.22070      3.91639        -0.000039     -0.000747      0.001226
      2.02338      4.68184      3.84799        -0.000169     -0.000491      0.000471
      0.75929      0.09128      4.93933        -0.000635     -0.000259     -0.000617
      1.77767      3.40883      1.35908         0.000142     -0.001042      0.000204
      4.87052      3.38713      3.87123         0.000263      0.000090      0.000823
      3.75282      5.53759      2.37396        -0.000220      0.000186     -0.001054
      1.74206      5.59026     16.43224         0.000183     -0.000617     -0.000872
      2.58435      0.14198      8.91061         0.000398     -0.000205      0.000508
      4.61474      0.03596      1.08379        -0.000244      0.000261      0.000178
      0.99972      3.45991      5.06218         0.000099     -0.000009      0.000499
      2.12377      3.50227     16.27355        -0.001435      0.000369     -0.000968
      4.97189      0.08691      6.52068        -0.000290      0.000647      0.001056
      3.32593      3.43415      2.67167        -0.000597      0.000030     -0.000810
      1.51833      3.50041     10.46228         0.000770     -0.000121      0.000133
      4.16439      3.48345      7.48602         0.000462     -0.000273      0.001170
      2.27412      0.06856      3.50313         0.001162      0.001105      0.001055
      3.07342      0.12511     14.93056        -0.000599     -0.000125     -0.000347
      5.60633      0.09551     11.61568        -0.000325      0.000061      0.000544
      4.52682      3.49525     13.38651        -0.000264      0.001274     -0.000526
 -----------------------------------------------------------------------------------
    total drift:                               -0.004604     -0.001558     -0.006748
```

This is the unstrained structure of polymorph F2. Reduced by its symmetry, with the conventional cell in Å and degrees and one atom of each site, it is:

```
P1; a 5.436, b 6.759, c 16.588, α 89.6, β 84.6, γ 89.2
Sm 0.309 0.005 0.904
Sm 0.832 0.003 0.703
Sm 0.594 0.505 0.810
Mg 0.322 0.013 0.539
Mg 0.830 0.004 0.066
Mg 0.088 0.507 0.306
Sc 0.102 0.503 0.985
Sc 0.802 0.007 0.395
Sc 0.557 0.506 0.162
In 0.090 0.508 0.633
In 0.628 0.509 0.453
In 0.358 0.007 0.212
F 0.075 0.952 0.804
F 0.572 0.988 0.996
F 0.907 0.329 0.735
F 0.771 0.659 0.689
F 0.401 0.329 0.924
F 0.011 0.198 0.988
F 0.793 0.506 0.062
F 0.282 0.564 0.733
F 0.921 0.505 0.886
F 0.495 0.185 0.783
F 0.612 0.846 0.813
F 0.058 0.996 0.470
F 0.565 0.041 0.614
F 0.883 0.318 0.377
F 0.870 0.697 0.373
F 0.430 0.495 0.566
F 0.135 0.825 0.616
F 0.100 0.199 0.607
F 0.348 0.519 0.380
F 0.921 0.518 0.526
F 0.537 0.191 0.465
F 0.550 0.826 0.473
F 0.115 0.018 0.127
F 0.561 0.003 0.310
F 0.626 0.193 0.139
F 0.366 0.668 0.916
F 0.306 0.325 0.237
F 0.294 0.689 0.233
F 0.055 0.009 0.299
F 0.295 0.503 0.082
F 0.820 0.498 0.234
F 0.635 0.817 0.144
F 0.023 0.812 0.995
Sm has 8 F at 2.17–2.48 Å; Mg has 6 F at 1.90–2.04 Å; Sc has 7 F at 1.95–2.18 Å; In has 7 F at 2.02–2.23 Å.
```

Tensors and directions refer to the frame that has x along a and y in the plane of a and b. In it the conventional cell's vectors, in Å, are:

```
a = 5.4363 -0.0004 0.0014
b = 0.0974 6.7583 0.0006
c = 1.5435 0.1034 16.5161
```

### The strained cells

Hooke's law in Voigt's notation is σ = C ε, where the indices 1 to 6 stand for xx, yy, zz, yz, xz and xy, and a shear is the engineering strain, twice the tensor's entry. The symmetry of this cell leaves 21 independent constants. Each strain gives six stresses, and 6 strains fix them all. Each is taken with both signs, and half the difference of the two stresses is used, which cancels the stress at rest and the term of second order. In each run the first point has the atoms carried along by the strain, and the later ones relax them at a fixed cell. The last geometry is calculated again, from its own orbitals, since the stress settles later than the energy. The forces' change between such repeats is their noise, and can take them a little over the limit.

Strain 1 is ε₁ = 1%.

```
point 1
DAV:  12    -0.473273816697E+03    0.70086E-06   -0.29071E-06  1720   0.334E-02
   1 F= -.47327382E+03 E0= -.47327382E+03  d E =-.145156E-31
  in kB     -23.83026   -10.52518   -17.71594    -0.25044     0.06337    -2.47694
  largest force 93.4 meV/Å
point 2
DAV:  14    -0.473289573872E+03   -0.36998E-07   -0.40179E-07  1240   0.109E-02
   1 F= -.47328957E+03 E0= -.47328957E+03  d E =-.370067E-11
  in kB     -15.18838    -7.14376   -11.78767    -0.67995    -0.24233    -2.18194
  largest force 19.1 meV/Å
point 3
DAV:  14    -0.473290463484E+03   -0.38344E-07   -0.36998E-07  1240   0.112E-02
   1 F= -.47329046E+03 E0= -.47329046E+03  d E =-.294274E-17
  in kB     -14.98182    -7.13410   -11.65414    -0.58508    -0.10153    -2.21460
  largest force 13.5 meV/Å
point 4
DAV:  32    -0.473290814084E+03    0.52662E-06   -0.20539E-06  1240   0.248E-02
   1 F= -.47329081E+03 E0= -.47329081E+03  d E =-.383911E-18
  in kB     -14.96203    -7.21699   -11.64759    -0.55265    -0.13425    -2.21074
  largest force 13.6 meV/Å
point 5
DAV:  14    -0.473290791265E+03   -0.34524E-07   -0.34706E-07  1120   0.110E-02
   1 F= -.47329079E+03 E0= -.47329079E+03  d E =-.616723E-18
  in kB     -14.89940    -7.03202   -11.55623    -0.57205    -0.13358    -2.18643
  largest force 6.2 meV/Å
point 6
DAV:  14    -0.473290863366E+03   -0.13997E-06   -0.75827E-07  1264   0.122E-02
   1 F= -.47329086E+03 E0= -.47329086E+03  d E =-.393289E-19
  in kB     -14.70718    -6.98762   -11.44589    -0.56974    -0.12557    -2.17549
  largest force 7.1 meV/Å
point 7
DAV:  16    -0.473290046421E+03   -0.12757E-05   -0.33063E-06  1992   0.255E-02
   1 F= -.47329005E+03 E0= -.47329005E+03  d E =-.134549E-32
  in kB     -13.24288    -7.28506   -10.71809    -0.44860    -0.07386    -1.94734
  largest force 41.1 meV/Å
point 8
DAV:  14    -0.473291008625E+03   -0.32538E-07   -0.25149E-07  1240   0.107E-02
   1 F= -.47329101E+03 E0= -.47329101E+03  d E =-.852518E-23
  in kB     -14.24210    -6.97339   -11.18169    -0.54577    -0.12859    -2.13468
  largest force 10.1 meV/Å
point 9
DAV:  14    -0.473291046225E+03   -0.93717E-06   -0.61721E-07  1248   0.136E-02
   1 F= -.47329105E+03 E0= -.47329105E+03  d E =-.771656E-22
  in kB     -14.32085    -6.94214   -11.20406    -0.55163    -0.14698    -2.15652
  largest force 7.6 meV/Å
point 10
DAV:  18    -0.473284531860E+03   -0.82272E-06   -0.21413E-06  1592   0.246E-02
   1 F= -.47328453E+03 E0= -.47328453E+03  d E =-.846636E-13
  in kB     -15.85798    -6.76834   -12.10653    -0.56091    -0.37656    -2.45238
  largest force 60.8 meV/Å
point 11
DAV:  16    -0.473290637856E+03   -0.27210E-06   -0.25936E-06  1592   0.304E-02
   1 F= -.47329064E+03 E0= -.47329064E+03  d E =-.792320E-19
  in kB     -14.54293    -6.70104   -11.23373    -0.54182    -0.19064    -2.22387
  largest force 31.7 meV/Å
point 12
DAV:  14    -0.473291067199E+03   -0.31563E-07   -0.31095E-07  1240   0.894E-03
   1 F= -.47329107E+03 E0= -.47329107E+03  d E =-.106368E-21
  in kB     -14.51225    -7.04874   -11.36201    -0.53853    -0.14124    -2.16518
  largest force 3.2 meV/Å
point 13
DAV:  14    -0.473291067402E+03   -0.75233E-08   -0.63724E-08  1144   0.450E-03
   1 F= -.47329107E+03 E0= -.47329107E+03  d E =-.105085E-21
  in kB     -14.51138    -7.04728   -11.35928    -0.53845    -0.14178    -2.16512
  largest force 3.1 meV/Å
```

The last point's cell, positions and forces are:

```
  volume of cell :      612.85
      direct lattice vectors                 reciprocal lattice vectors
     5.490643400 -0.000368300  0.001418500     0.182132277 -0.002648192 -0.017174579
     0.098326000  6.758264100  0.000649600     0.000010165  0.147966932 -0.000927543
     1.558924500  0.103425300 16.516072000    -0.000015643 -0.000005592  0.060548596

 POSITION                                       TOTAL-FORCE (eV/Angst)
 -----------------------------------------------------------------------------------
      1.79735      6.57959     13.25038        -0.000152     -0.000051     -0.000599
      4.82459      6.73056     16.42612         0.000455      0.000911      0.001334
      6.13606      2.31524     12.11397        -0.000109      0.000749      0.000892
      5.37419      4.53809     11.37639         0.000039     -0.000861      0.000672
      3.67238      2.33400     15.26830         0.000350      0.001316      0.001249
      1.64286      1.42856     16.33800         0.000089     -0.000082      0.001338
      4.53572      3.41761      1.05063         0.001752     -0.000822      0.000700
      2.75139      3.85652     12.08379        -0.001031     -0.000535     -0.000917
      6.40968      3.47216     14.68429        -0.002170     -0.001091     -0.000116
      3.98842      1.32249     12.95442        -0.000033     -0.000583     -0.000504
      4.77991      5.80528     13.46754         0.001245      0.000992      0.000816
      1.14430      6.78862      7.77760        -0.001325     -0.001053      0.001866
      4.07189      0.32725     10.15215         0.000864     -0.000071     -0.000246
      5.46213      2.19060      6.23225        -0.000624     -0.000262      0.000679
      5.42667      4.74379      6.16453        -0.000095      0.000515     -0.001286
      3.24166      3.42004      9.31513        -0.001292      0.000420      0.000517
      1.78198      5.64063     10.17447         0.000679      0.000730     -0.001488
      1.53491      1.40649     10.03447         0.000147     -0.000065      0.001097
      2.54564      3.53679      6.27341         0.000045      0.001148      0.001398
      5.87448      3.53734      8.70241         0.000342      0.000529      0.000245
      3.69946      1.33637      7.67398        -0.000075     -0.000840     -0.000663
      3.83702      5.63248      7.79755         0.000035     -0.000276      0.000987
      0.80299      0.14905      2.15452        -0.000048      0.000420      0.001144
      3.62325      0.06418      5.08746         0.000014      0.000485     -0.000901
      3.64493      1.31467      2.28667         0.000313     -0.000367      0.000231
      3.35654      4.60781     15.00128        -0.002886     -0.000236     -0.001035
      2.07391      2.22288      3.90734        -0.000018     -0.001094     -0.001535
      2.03884      4.67984      3.84369        -0.000263      0.000815      0.000139
      0.82960      0.08599      4.99405         0.001673     -0.000170     -0.001898
      1.83287      3.43037      1.32286         0.000281     -0.000370     -0.000603
      4.90358      3.38797      3.87748        -0.000451     -0.000967     -0.000553
      3.77501      5.53692      2.37339        -0.000557      0.000769      0.001012
      1.80147      5.59091     16.47837         0.001035      0.000195      0.001889
      2.61788      0.14014      8.91564        -0.000091     -0.000153      0.000402
      4.66519      0.03061      1.09227         0.000187     -0.000432      0.000002
      1.00187      3.45869      5.05651         0.000020      0.000231      0.000565
      2.13471      3.50143     16.27328         0.002347      0.001170      0.000354
      5.03459      0.08720      6.52852        -0.000522     -0.000351     -0.001465
      3.35563      3.43292      2.67169         0.001274      0.000048     -0.002876
      1.51983      3.50412     10.45248        -0.000806      0.000340     -0.002273
      4.19209      3.48259      7.47044        -0.000665     -0.000073     -0.001531
      2.30000      0.06724      3.51179        -0.001350     -0.000693      0.001995
      3.12070      0.13634     14.93489         0.001112     -0.000339      0.000232
      5.66997      0.09997     11.62181        -0.000339     -0.000107     -0.000823
      4.56478      3.50025     13.37191         0.000601      0.000162     -0.000443
 -----------------------------------------------------------------------------------
    total drift:                               -0.001803      0.002354     -0.005573
```

Strain 1 reversed is ε₁ = −1%.

```
point 1
DAV:  12    -0.473281247179E+03    0.31380E-06   -0.46789E-06  1856   0.327E-02
   1 F= -.47328125E+03 E0= -.47328125E+03  d E =-.307006E-30
  in kB      13.23609    -0.15545     7.42143     0.26227    -0.03036     2.69017
  largest force 100.5 meV/Å
point 2
DAV:  29    -0.473296672558E+03    0.44012E-06   -0.31710E-06  1496   0.325E-02
   1 F= -.47329667E+03 E0= -.47329667E+03  d E =-.808426E-27
  in kB       0.36748    -4.87554    -2.15656     0.96180     0.56671     1.66401
  largest force 43.1 meV/Å
point 3
DAV:  14    -0.473300539134E+03   -0.43539E-07   -0.45605E-07  1240   0.129E-02
   1 F= -.47330054E+03 E0= -.47330054E+03  d E =-.473562E-18
  in kB       2.86299    -3.59964     0.59609     0.71662     0.19107     1.99618
  largest force 27.3 meV/Å
point 4
DAV:  14    -0.473301369852E+03   -0.41415E-07   -0.32560E-07  1152   0.945E-03
   1 F= -.47330137E+03 E0= -.47330137E+03  d E =-.146192E-14
  in kB       3.43043    -3.33965     0.94850     0.73985     0.32772     2.05986
  largest force 17.2 meV/Å
point 5
DAV:  14    -0.473301704116E+03   -0.47243E-07   -0.46830E-07  1240   0.106E-02
   1 F= -.47330170E+03 E0= -.47330170E+03  d E =-.399202E-13
  in kB       2.63597    -3.56695     0.35441     0.77195     0.32703     2.02501
  largest force 8.7 meV/Å
point 6
DAV:  14    -0.473301754699E+03   -0.37592E-06   -0.11511E-06  1248   0.239E-02
   1 F= -.47330175E+03 E0= -.47330175E+03  d E =-.142914E-12
  in kB       2.76714    -3.49808     0.49196     0.74223     0.35244     2.04562
  largest force 7.7 meV/Å
point 7
DAV:  18    -0.473290155829E+03   -0.14743E-05   -0.21031E-05  2984   0.596E-02
   1 F= -.47329016E+03 E0= -.47329016E+03  d E =-.213403E-11
  in kB       2.85089    -3.11110     0.99226     0.32478     0.88259     2.05051
  largest force 50.7 meV/Å
point 8
DAV:  14    -0.473301030898E+03   -0.53849E-07   -0.47038E-07  1240   0.104E-02
   1 F= -.47330103E+03 E0= -.47330103E+03  d E =-.964050E-11
  in kB       2.94741    -3.41332     0.78031     0.64009     0.47515     2.12884
  largest force 17.9 meV/Å
point 9
DAV:  14    -0.473301780351E+03   -0.23887E-07   -0.26861E-07  1240   0.930E-03
   1 F= -.47330178E+03 E0= -.47330178E+03  d E =-.221104E-12
  in kB       2.80730    -3.47210     0.58389     0.72825     0.38310     2.08012
  largest force 6.2 meV/Å
point 10
DAV:  17    -0.473301789849E+03    0.20833E-05   -0.28918E-06  1664   0.268E-02
   1 F= -.47330179E+03 E0= -.47330179E+03  d E =-.115099E-11
  in kB       2.65813    -3.41080     0.53977     0.75637     0.41025     2.07667
  largest force 54.6 meV/Å
point 11
DAV:  26    -0.473301686192E+03   -0.66077E-06   -0.35378E-06  1360   0.234E-02
   1 F= -.47330169E+03 E0= -.47330169E+03  d E =-.882120E-11
  in kB       2.23797    -3.52234     0.31107     0.77081     0.44737     2.05282
  largest force 10.3 meV/Å
point 12
DAV:  16    -0.473301794275E+03    0.22000E-05   -0.32121E-06  1344   0.340E-02
   1 F= -.47330179E+03 E0= -.47330179E+03  d E =-.454840E-11
  in kB       2.51179    -3.09767     0.61400     0.72011     0.44623     1.99284
  largest force 13.4 meV/Å
point 13
DAV:  14    -0.473301938712E+03   -0.38395E-07   -0.36236E-07  1128   0.120E-02
   1 F= -.47330194E+03 E0= -.47330194E+03  d E =-.964786E-54
  in kB       2.37870    -3.33494     0.53069     0.71941     0.41628     2.09078
  largest force 10.2 meV/Å
point 14
DAV:  14    -0.473302004716E+03   -0.10702E-06   -0.78372E-07  1240   0.130E-02
   1 F= -.47330200E+03 E0= -.47330200E+03  d E =-.101250E-53
  in kB       2.31560    -3.36259     0.45671     0.73398     0.47902     2.07473
  largest force 9.6 meV/Å
point 15
DAV:  17    -0.473279157304E+03    0.99161E-06   -0.14842E-05  2392   0.376E-02
   1 F= -.47327916E+03 E0= -.47327916E+03  d E =-.125810E-10
  in kB       0.12053    -5.46468    -2.48635     1.22820     1.84772     1.25478
  largest force 72.5 meV/Å
point 16
DAV:  14    -0.473301808551E+03   -0.55123E-07   -0.56814E-07  1240   0.126E-02
   1 F= -.47330181E+03 E0= -.47330181E+03  d E =-.446297E-11
  in kB       2.35656    -3.40530     0.41669     0.75907     0.62909     2.04762
  largest force 9.3 meV/Å
point 17
DAV:  14    -0.473302046245E+03   -0.75524E-07   -0.73772E-07  1240   0.134E-02
   1 F= -.47330205E+03 E0= -.47330205E+03  d E =-.739697E-54
  in kB       2.22189    -3.43149     0.35667     0.74840     0.51799     2.05608
  largest force 5.7 meV/Å
point 18
DAV:  14    -0.473302052852E+03    0.23371E-06   -0.11480E-06  1240   0.193E-02
   1 F= -.47330205E+03 E0= -.47330205E+03  d E =-.716177E-11
  in kB       2.39815    -3.28168     0.55384     0.73910     0.53151     2.07314
  largest force 10.5 meV/Å
point 19
DAV:  14    -0.473302046627E+03   -0.31963E-07   -0.90997E-07  1248   0.150E-02
   1 F= -.47330205E+03 E0= -.47330205E+03  d E =-.964466E-11
  in kB       2.22145    -3.43618     0.35933     0.74918     0.51902     2.05528
  largest force 8.0 meV/Å
point 20
DAV:  14    -0.473302046646E+03   -0.18255E-07   -0.18553E-07  1120   0.687E-03
   1 F= -.47330205E+03 E0= -.47330205E+03  d E =-.727166E-54
  in kB       2.20073    -3.45047     0.33720     0.74896     0.51878     2.05668
  largest force 3.8 meV/Å
```

The last point's cell, positions and forces are:

```
  volume of cell :      600.72
      direct lattice vectors                 reciprocal lattice vectors
     5.381917800 -0.000368300  0.001418500     0.185811717 -0.002648193 -0.017174579
     0.096379000  6.758264100  0.000649600     0.000010370  0.147966932 -0.000927543
     1.528054700  0.103425300 16.516072000    -0.000015959 -0.000005592  0.060548596

 POSITION                                       TOTAL-FORCE (eV/Angst)
 -----------------------------------------------------------------------------------
      1.60215      6.53760     13.37156        -0.000713     -0.000900      0.001276
      4.67970      6.79115     16.48621        -0.000479      0.000580      0.000275
      6.04662      2.27781     12.13534        -0.001399      0.000561     -0.001014
      5.26954      4.50366     11.36521        -0.000018      0.000544     -0.000145
      3.62015      2.30709     15.25704        -0.001144      0.000503     -0.001156
      1.57360      1.44582     16.30466         0.001774     -0.000048      0.001417
      4.38069      3.42832      0.98314         0.001172      0.000182      0.000173
      2.68319      3.90285     12.11638        -0.000665      0.000013      0.000667
      6.41273      3.53470     14.59432        -0.001013     -0.000267     -0.000942
      3.84371      1.33747     12.92842        -0.000010     -0.000411     -0.000755
      4.50061      5.78220     13.34543        -0.000634     -0.000441     -0.001382
      1.15309      6.76238      7.71713        -0.000045      0.000668      0.000332
      3.96042      0.38827     10.16609         0.000178     -0.001435      0.000338
      5.37868      2.18586      6.23687        -0.000697     -0.000383      0.000205
      5.31582      4.75063      6.14405        -0.000053     -0.000509      0.000350
      3.27494      3.38610      9.38477         0.003228      0.000604      0.001841
      1.76072      5.64107     10.17054         0.000352      0.000365      0.002167
      1.44496      1.40816      9.98814         0.000353     -0.000331      0.000955
      2.51493      3.56050      6.29203        -0.000324     -0.001104      0.001097
      5.86531      3.58413      8.65408         0.001823      0.000468     -0.001594
      3.62486      1.34388      7.68006         0.000869     -0.000548      0.001545
      3.79275      5.62759      7.84643        -0.000880     -0.001104     -0.000729
      0.85506      0.14345      2.05856         0.000097     -0.001875     -0.001354
      3.50647      6.78958      5.18882        -0.001973      0.000803     -0.000080
      3.62796      1.31978      2.31825         0.001091     -0.000840      0.001410
      3.52678      4.61088     15.20682         0.000225      0.001050      0.000147
      2.06165      2.21834      3.93353        -0.000998     -0.000407      0.000155
      2.00643      4.68448      3.84577         0.000704      0.000124      0.000861
      0.66840      0.09971      4.86231        -0.001527     -0.000994      0.000099
      1.72604      3.38526      1.39278         0.001178      0.001017     -0.000047
      4.84046      3.37673      3.86459         0.001455      0.000864      0.001106
      3.74716      5.53828      2.38889        -0.000390      0.000378     -0.000526
      1.71937      5.58589     16.41845        -0.002216      0.000926     -0.002666
      2.55875      0.14400      8.90461         0.000259      0.000134     -0.000239
      4.57892      0.03978      1.08296        -0.000150      0.000188     -0.000205
      1.00262      3.46125      5.06465         0.000482     -0.000062      0.000408
      2.11452      3.50190     16.27165        -0.000441     -0.001839     -0.000747
      4.91724      0.08657      6.50737         0.001551      0.000960      0.002787
      3.30090      3.43508      2.66849        -0.001306      0.000531     -0.002177
      1.51649      3.48788     10.46102        -0.000719      0.001382      0.001875
      4.14262      3.48506      7.49786        -0.000374      0.000199     -0.001700
      2.25635      0.07038      3.50090         0.001500      0.001084     -0.000297
      3.04420      0.11558     14.93390         0.000371      0.000103      0.000902
      5.54707      0.08209     11.60744        -0.000892     -0.000350     -0.003561
      4.48715      3.48164     13.39324         0.000397     -0.000382     -0.001074
 -----------------------------------------------------------------------------------
    total drift:                                0.001428      0.001473      0.003039
```

Strain 2 is ε₂ = 1%.

```
point 1
DAV:  12    -0.473269987783E+03    0.67755E-06   -0.11861E-05  2232   0.452E-02
   1 F= -.47326999E+03 E0= -.47326999E+03  d E =-.347842E-51
  in kB     -10.93305   -26.59511   -11.72460     0.00089    -0.09478     2.55075
  largest force 79.8 meV/Å
point 2
DAV:  15    -0.473277923977E+03    0.39196E-06   -0.19085E-05  2696   0.627E-02
   1 F= -.47327792E+03 E0= -.47327792E+03  d E =-.252474E-33
  in kB      -6.39754   -21.30596    -7.45883    -0.13711    -0.21307     3.00087
  largest force 39.7 meV/Å
point 3
DAV:  17    -0.473236177561E+03    0.83459E-06   -0.63986E-06  2088   0.400E-02
   1 F= -.47323618E+03 E0= -.47323618E+03  d E =-.135706E-47
  in kB      -0.33271   -13.14086    -1.71470    -0.71147    -0.56149     3.51813
  largest force 149.3 meV/Å
point 4
DAV:  18    -0.473275816175E+03    0.24460E-06   -0.19046E-06  1592   0.250E-02
   1 F= -.47327582E+03 E0= -.47327582E+03  d E =-.887573E-23
  in kB      -5.03573   -19.82586    -6.18792    -0.26329    -0.28982     3.24122
  largest force 34.3 meV/Å
point 5
DAV:  14    -0.473277745634E+03   -0.27954E-07   -0.58321E-07  1240   0.127E-02
   1 F= -.47327775E+03 E0= -.47327775E+03  d E =-.169215E-17
  in kB      -6.52826   -21.41073    -7.59527    -0.17831    -0.23557     3.05284
  largest force 8.7 meV/Å
point 6
DAV:  14    -0.473277907721E+03    0.15832E-07   -0.10319E-06  1256   0.209E-02
   1 F= -.47327791E+03 E0= -.47327791E+03  d E =-.113459E-16
  in kB      -6.89714   -21.75536    -7.93499    -0.15564    -0.21677     2.98729
  largest force 9.6 meV/Å
point 7
DAV:  14    -0.473278053868E+03   -0.14396E-06   -0.10097E-06  1240   0.176E-02
   1 F= -.47327805E+03 E0= -.47327805E+03  d E =-.265146E-16
  in kB      -7.00945   -21.76703    -8.05395    -0.13099    -0.18381     2.99351
  largest force 6.8 meV/Å
point 8
DAV:  14    -0.473278102990E+03   -0.17336E-06   -0.16139E-06  1240   0.201E-02
   1 F= -.47327810E+03 E0= -.47327810E+03  d E =-.720714E-16
  in kB      -7.13032   -21.81502    -8.12738    -0.11023    -0.17588     3.03583
  largest force 19.7 meV/Å
point 9
DAV:  14    -0.473278056437E+03    0.14142E-06   -0.12178E-06  1240   0.155E-02
   1 F= -.47327806E+03 E0= -.47327806E+03  d E =-.372554E-16
  in kB      -7.05126   -21.84414    -8.08475    -0.12516    -0.20140     3.03897
  largest force 8.3 meV/Å
point 10
DAV:  14    -0.473278029883E+03   -0.19795E-06   -0.24192E-06  1240   0.247E-02
   1 F= -.47327803E+03 E0= -.47327803E+03  d E =-.386092E-16
  in kB      -7.03977   -21.79013    -8.07519    -0.12464    -0.15355     2.96557
  largest force 19.0 meV/Å
point 11
DAV:  14    -0.473278088467E+03   -0.99637E-07   -0.10147E-06  1240   0.189E-02
   1 F= -.47327809E+03 E0= -.47327809E+03  d E =-.479124E-16
  in kB      -7.06573   -21.82332    -8.11171    -0.12343    -0.18256     3.03146
  largest force 7.3 meV/Å
point 12
DAV:  14    -0.473277919117E+03    0.14482E-06   -0.88442E-07  1384   0.166E-02
   1 F= -.47327792E+03 E0= -.47327792E+03  d E =-.276746E-16
  in kB      -7.02566   -21.78523    -8.12964    -0.12350    -0.17396     3.05834
  largest force 9.8 meV/Å
point 13
DAV:  14    -0.473278072057E+03   -0.66808E-07   -0.77430E-07  1240   0.170E-02
   1 F= -.47327807E+03 E0= -.47327807E+03  d E =-.674727E-16
  in kB      -7.08445   -21.84645    -8.14828    -0.11532    -0.18384     3.04117
  largest force 5.0 meV/Å
point 14
DAV:  14    -0.473278072677E+03   -0.18954E-07   -0.16624E-07  1120   0.801E-03
   1 F= -.47327807E+03 E0= -.47327807E+03  d E =-.672482E-16
  in kB      -7.13620   -21.89798    -8.19628    -0.11519    -0.18439     3.04181
  largest force 4.2 meV/Å
```

The last point's cell, positions and forces are:

```
  volume of cell :      612.85
      direct lattice vectors                 reciprocal lattice vectors
     5.436280600 -0.000372000  0.001418500     0.183953600 -0.002621973 -0.017174579
     0.097352500  6.825846700  0.000649600     0.000010267  0.146501914 -0.000927544
     1.543489600  0.104459600 16.516072000    -0.000015799 -0.000005537  0.060548596

 POSITION                                       TOTAL-FORCE (eV/Angst)
 -----------------------------------------------------------------------------------
      1.72335      6.62114     13.30010        -0.001374     -0.001372      0.000220
      4.76053      6.85674     16.45012         0.000454     -0.000404     -0.001303
      6.06505      2.32712     12.10236         0.001182     -0.000005      0.000736
      5.33000      4.57585     11.37970        -0.000528     -0.000194     -0.000877
      3.61446      2.35300     15.24380         0.000939     -0.000302      0.000090
      1.61733      1.45530     16.33951         0.000290     -0.000461     -0.000243
      4.45586      3.45973      1.02068         0.000714     -0.000769     -0.000264
      2.71060      3.90137     12.09610        -0.000295      0.000732     -0.000076
      6.40320      3.53706     14.63616        -0.001312      0.000823     -0.000102
      3.93841      1.33915     12.95955        -0.001593     -0.000405     -0.001538
      4.64569      5.85036     13.40832        -0.000937      0.000289     -0.000941
      1.14006      6.85495      7.76706         0.002220     -0.001600     -0.000831
      4.02974      0.32654     10.15451        -0.000404      0.003293      0.000051
      5.40745      2.21211      6.22363         0.000299     -0.000275      0.000436
      5.37532      4.79121      6.16035        -0.000614     -0.000090     -0.001122
      3.24258      3.44896      9.33300         0.000450      0.000371      0.000826
      1.76782      5.69243     10.17037         0.001483      0.001085      0.001208
      1.51995      1.42148     10.02707        -0.001429      0.000767     -0.001687
      2.52299      3.56650      6.28044         0.000188      0.000400      0.000782
      5.85633      3.57645      8.67942         0.000581      0.001937     -0.000349
      3.66953      1.34623      7.68389         0.000067      0.000671      0.000017
      3.80390      5.68493      7.80482         0.000470      0.000737      0.000915
      0.82199      0.13099      2.12257        -0.000443     -0.000834     -0.000143
      3.55286      0.05810      5.11416        -0.000340      0.000200      0.001172
      3.63587      1.33112      2.30652        -0.000148     -0.000602     -0.000229
      3.45115      4.66158     15.12031         0.000470      0.000230     -0.000077
      2.05486      2.24486      3.90907         0.000325     -0.000317      0.000972
      2.02852      4.72591      3.85073         0.000389     -0.000124      0.000562
      0.78996      0.08774      4.96380        -0.000540      0.000367     -0.000471
      1.77777      3.44710      1.35134        -0.000148     -0.000442     -0.000584
      4.86467      3.43181      3.86755         0.000107     -0.001185      0.000379
      3.74566      5.59709      2.36897        -0.000267     -0.000716     -0.000206
      1.75068      5.64827     16.44511         0.000955     -0.000506      0.000740
      2.59222      0.13673      8.91478        -0.000012      0.000062     -0.000260
      4.62400      0.03867      1.09109         0.000040     -0.000060      0.000087
      0.99621      3.49395      5.05568        -0.000089      0.000042     -0.000404
      2.11783      3.54160     16.26907        -0.002605     -0.000997      0.000389
      4.97781      0.08590      6.52840        -0.004028      0.000382     -0.001208
      3.31791      3.46940      2.67139        -0.002005      0.000016     -0.001885
      1.50752      3.53158     10.45185         0.000984     -0.001038      0.001684
      4.16341      3.51546      7.47234         0.001298     -0.000425     -0.000890
      2.28527      0.06917      3.50631         0.002149      0.000002      0.002440
      3.08538      0.13080     14.94062         0.000233      0.000890      0.000532
      5.61642      0.09420     11.61894         0.001043      0.000297      0.000550
      4.51604      3.53068     13.37862         0.001780     -0.000469      0.000902
 -----------------------------------------------------------------------------------
    total drift:                               -0.003288     -0.001967      0.000099
```

Strain 2 reversed is ε₂ = −1%.

```
point 1
DAV:  12    -0.473272963096E+03    0.56147E-06   -0.33451E-06  1744   0.341E-02
   1 F= -.47327296E+03 E0= -.47327296E+03  d E =-.395728E-38
  in kB      -0.45266    17.41854     0.68299     0.10642     0.16121    -2.75024
  largest force 92.6 meV/Å
point 2
DAV:  14    -0.473281279356E+03   -0.51201E-07   -0.52762E-07  1264   0.122E-02
   1 F= -.47328128E+03 E0= -.47328128E+03  d E =-.682570E-17
  in kB      -4.81806    11.84387    -3.26513     0.29912     0.45418    -3.10820
  largest force 18.7 meV/Å
point 3
DAV:  14    -0.473281602120E+03   -0.78580E-08   -0.19542E-07  1240   0.912E-03
   1 F= -.47328160E+03 E0= -.47328160E+03  d E =-.162470E-13
  in kB      -3.48429    12.89805    -1.96865     0.01443     0.05217    -3.03237
  largest force 12.0 meV/Å
point 4
DAV:  14    -0.473282059589E+03   -0.34626E-07   -0.36603E-07  1216   0.104E-02
   1 F= -.47328206E+03 E0= -.47328206E+03  d E =-.255856E-13
  in kB      -3.57933    13.07340    -2.05906     0.12505     0.16824    -3.00922
  largest force 8.2 meV/Å
point 5
DAV:  16    -0.473244552045E+03    0.18512E-05   -0.25991E-06  1736   0.312E-02
   1 F= -.47324455E+03 E0= -.47324455E+03  d E =-.170733E-11
  in kB      -6.87174    12.39289    -5.32943     1.13946     1.43065    -3.66289
  largest force 99.1 meV/Å
point 6
DAV:  14    -0.473281986188E+03   -0.27314E-07   -0.36601E-07  1280   0.113E-02
   1 F= -.47328199E+03 E0= -.47328199E+03  d E =-.758947E-13
  in kB      -3.97031    12.89303    -2.39911     0.21925     0.30534    -3.02056
  largest force 10.4 meV/Å
point 7
DAV:  14    -0.473282100170E+03   -0.57276E-07   -0.11342E-06  1248   0.196E-02
   1 F= -.47328210E+03 E0= -.47328210E+03  d E =-.182935E-12
  in kB      -4.04108    12.79850    -2.43430     0.19773     0.26575    -3.03652
  largest force 10.6 meV/Å
point 8
DAV:  26    -0.473260932482E+03    0.23158E-06   -0.22022E-05  2616   0.460E-02
   1 F= -.47326093E+03 E0= -.47326093E+03  d E =-.809682E-48
  in kB      -5.90135    10.38604    -3.82189    -0.22968    -0.64353    -3.43235
  largest force 87.3 meV/Å
point 9
DAV:  14    -0.473281705690E+03   -0.15680E-07   -0.26309E-07  1240   0.101E-02
   1 F= -.47328171E+03 E0= -.47328171E+03  d E =-.169086E-12
  in kB      -3.81497    12.53811    -2.24400     0.04399     0.10337    -3.02024
  largest force 12.1 meV/Å
point 10
DAV:  14    -0.473282109006E+03   -0.42026E-07   -0.42652E-07  1216   0.122E-02
   1 F= -.47328211E+03 E0= -.47328211E+03  d E =-.198633E-12
  in kB      -4.04702    12.65104    -2.44607     0.13938     0.19134    -3.03347
  largest force 6.6 meV/Å
point 11
DAV:  14    -0.473282098877E+03   -0.23130E-07   -0.23079E-07  1120   0.814E-03
   1 F= -.47328210E+03 E0= -.47328210E+03  d E =-.187138E-12
  in kB      -4.14009    12.67227    -2.51674     0.15610     0.19858    -3.05582
  largest force 3.4 meV/Å
point 12
DAV:  14    -0.473282099040E+03   -0.69485E-08   -0.59090E-08  1120   0.451E-03
   1 F= -.47328210E+03 E0= -.47328210E+03  d E =-.186961E-12
  in kB      -4.14771    12.66585    -2.52479     0.15591     0.19856    -3.05605
  largest force 3.6 meV/Å
```

The last point's cell, positions and forces are:

```
  volume of cell :      600.72
      direct lattice vectors                 reciprocal lattice vectors
     5.436280600 -0.000364600  0.001418500     0.183953600 -0.002674942 -0.017174579
     0.097352500  6.690681500  0.000649600     0.000010266  0.149461546 -0.000927543
     1.543489600  0.102391000 16.516072000    -0.000015799 -0.000005649  0.060548596

 POSITION                                       TOTAL-FORCE (eV/Angst)
 -----------------------------------------------------------------------------------
      1.73682      6.42847     13.25525        -0.000220      0.000576      0.000192
      4.72585      6.70571     16.45769         0.001644      0.000219      0.001607
      6.12596      2.26834     12.16300         0.000573      0.000398      0.000234
      5.31399      4.46659     11.37092        -0.000114     -0.000237     -0.000238
      3.65657      2.28319     15.25815        -0.000301     -0.000501      0.000807
      1.59348      1.42219     16.30514         0.000070      0.000043     -0.000370
      4.46432      3.38722      1.01832         0.000344     -0.000377      0.000676
      2.73143      3.86939     12.11644         0.001124     -0.001244     -0.001226
      6.44700      3.47568     14.62583        -0.000074      0.000578      0.000719
      3.89302      1.32817     12.90487         0.000510     -0.001159      0.000256
      4.66801      5.75430     13.42856         0.000913      0.000893     -0.000231
      1.13876      6.70618      7.74100         0.000291     -0.000141     -0.000253
      4.01370      0.36154     10.13825        -0.000471      0.000756      0.001372
      5.42633      2.16494      6.24878         0.000416     -0.000193     -0.000555
      5.36823      4.70068      6.15833         0.000493      0.000791      0.000336
      3.27923      3.35854      9.37912        -0.001436      0.000417     -0.001967
      1.76760      5.59041     10.17112         0.000239      0.000040     -0.000931
      1.47229      1.39718     10.01171        -0.000840     -0.000176     -0.000579
      2.53517      3.52089      6.28983         0.000416      0.001102     -0.000205
      5.88250      3.53764      8.68618        -0.000934      0.000539      0.000094
      3.64220      1.33194      7.66750        -0.000656      0.000072     -0.001812
      3.80461      5.57280      7.82670        -0.000116      0.000244     -0.001888
      0.82391      0.13399      2.08219         0.000871      0.002839      0.001546
      3.49145      0.04411      5.14303         0.001638     -0.001886      0.001624
      3.63554      1.30389      2.30348         0.000088      0.000591      0.001447
      3.50269      4.56459     15.16195         0.000586      0.000110     -0.000049
      2.06844      2.19602      3.92610        -0.000255     -0.000680      0.000681
      2.02097      4.63535      3.84776        -0.001310      0.000579     -0.000090
      0.71472      0.09445      4.90283         0.000961      0.000569      0.001041
      1.78176      3.37135      1.36697        -0.000357     -0.001819      0.000735
      4.87923      3.34166      3.87713        -0.000684      0.000066      0.000712
      3.76085      5.47971      2.38000        -0.000278      0.000237      0.000828
      1.73014      5.53298     16.41368         0.000518      0.000129      0.002308
      2.57480      0.14684      8.90371        -0.000161     -0.000476     -0.000842
      4.60538      0.03382      1.07532         0.000423      0.000464     -0.000107
      1.00635      3.42481      5.07164        -0.000098      0.000117     -0.000020
      2.13286      3.46408     16.27855        -0.000116     -0.000674     -0.000617
      4.96426      0.08672      6.51072        -0.001220     -0.000709     -0.003247
      3.33668      3.39843      2.67434         0.001259     -0.001111     -0.000402
      1.53307      3.46759     10.47377        -0.001130     -0.001562     -0.002009
      4.16910      3.45014      7.50293         0.000153     -0.000613     -0.002684
      2.26167      0.06736      3.49947        -0.001967      0.000506      0.002912
      3.06002      0.11889     14.91887        -0.001985      0.000859     -0.000725
      5.59291      0.09629     11.60793         0.001072     -0.000312      0.000530
      4.54029      3.45881     13.39510         0.000123      0.000134      0.000387
 -----------------------------------------------------------------------------------
    total drift:                                0.003297     -0.002206      0.004337
```

Strain 3 is ε₃ = 1%.

```
point 1
DAV:  12    -0.473275608442E+03    0.36017E-06   -0.27057E-06  1720   0.319E-02
   1 F= -.47327561E+03 E0= -.47327561E+03  d E =-.220914E-36
  in kB     -17.84003   -11.43864   -23.57641     0.19947    -0.48577    -1.59249
  largest force 103.2 meV/Å
point 2
DAV:  23    -0.473288582813E+03    0.14925E-05   -0.21740E-06  1360   0.261E-02
   1 F= -.47328858E+03 E0= -.47328858E+03  d E =-.193573E-12
  in kB     -10.95628    -7.40227   -15.39666    -0.08582    -0.91127    -0.96965
  largest force 31.9 meV/Å
point 3
DAV:  23    -0.473273278298E+03    0.72928E-06   -0.54248E-06  1720   0.359E-02
   1 F= -.47327328E+03 E0= -.47327328E+03  d E =-.177655E-23
  in kB      -6.87420    -5.68572   -10.86047    -0.36749    -1.22763    -0.39641
  largest force 62.1 meV/Å
point 4
DAV:  14    -0.473287467318E+03   -0.61773E-07   -0.56761E-07  1240   0.115E-02
   1 F= -.47328747E+03 E0= -.47328747E+03  d E =-.282909E-13
  in kB     -10.10286    -7.44743   -14.66498    -0.14769    -0.96507    -0.76814
  largest force 22.3 meV/Å
point 5
DAV:  14    -0.473288475804E+03   -0.28376E-07   -0.29864E-07  1216   0.102E-02
   1 F= -.47328848E+03 E0= -.47328848E+03  d E =-.384817E-11
  in kB     -11.17373    -7.92015   -15.67081    -0.11208    -0.92540    -0.88605
  largest force 14.8 meV/Å
point 6
DAV:  14    -0.473288845549E+03   -0.26826E-07   -0.33877E-07  1240   0.101E-02
   1 F= -.47328885E+03 E0= -.47328885E+03  d E =-.304168E-11
  in kB     -11.29750    -7.92793   -15.80338    -0.07100    -0.83570    -0.90429
  largest force 6.2 meV/Å
point 7
DAV:  14    -0.473288939958E+03   -0.39938E-07   -0.37234E-07  1120   0.105E-02
   1 F= -.47328894E+03 E0= -.47328894E+03  d E =-.311807E-11
  in kB     -11.47915    -8.04664   -16.04439    -0.05515    -0.86100    -0.93384
  largest force 7.2 meV/Å
point 8
DAV:  19    -0.473287695483E+03   -0.12397E-05   -0.35534E-06  1424   0.326E-02
   1 F= -.47328770E+03 E0= -.47328770E+03  d E =-.266096E-11
  in kB     -11.70989    -8.01679   -16.60292     0.01304    -0.90316    -1.11719
  largest force 51.8 meV/Å
point 9
DAV:  14    -0.473288912468E+03   -0.42550E-07   -0.41444E-07  1240   0.116E-02
   1 F= -.47328891E+03 E0= -.47328891E+03  d E =-.298894E-11
  in kB     -11.68796    -8.18009   -16.35447    -0.03420    -0.86700    -0.97919
  largest force 8.8 meV/Å
point 10
DAV:  14    -0.473288995390E+03   -0.18903E-07   -0.16337E-07  1120   0.738E-03
   1 F= -.47328900E+03 E0= -.47328900E+03  d E =-.147457E-11
  in kB     -11.70881    -8.19879   -16.39293    -0.01719    -0.84010    -0.97332
  largest force 4.3 meV/Å
point 11
DAV:  14    -0.473288995487E+03   -0.93860E-09   -0.34194E-08  1120   0.377E-03
   1 F= -.47328900E+03 E0= -.47328900E+03  d E =-.149284E-11
  in kB     -11.70632    -8.19719   -16.39119    -0.01682    -0.84036    -0.97317
  largest force 4.0 meV/Å
```

The last point's cell, positions and forces are:

```
  volume of cell :      612.85
      direct lattice vectors                 reciprocal lattice vectors
     5.436280600 -0.000368300  0.001432700     0.183953600 -0.002648193 -0.017004533
     0.097352500  6.758264100  0.000656100     0.000010267  0.147966932 -0.000918360
     1.543489600  0.103425300 16.681232700    -0.000015800 -0.000005592  0.059949105

 POSITION                                       TOTAL-FORCE (eV/Angst)
 -----------------------------------------------------------------------------------
      1.73852      6.55812     13.41060        -0.001456     -0.001296     -0.000555
      4.75992      6.76893     16.59809         0.000191      0.000128     -0.000597
      6.08589      2.30916     12.24097        -0.000199      0.000750     -0.001683
      5.32339      4.53141     11.49825         0.000985      0.000679      0.000294
      3.63110      2.32252     15.39073         0.000189     -0.001367     -0.000922
      1.63161      1.43082     16.51350        -0.000171     -0.000756      0.000264
      4.49186      3.41808      1.05892        -0.000443      0.000579      0.000218
      2.72639      3.87238     12.19926        -0.000152     -0.000798     -0.001909
      6.38289      3.47938     14.81475         0.001193      0.000537      0.000547
      3.92601      1.32901     13.07046         0.000094      0.000166      0.001921
      4.67504      5.80178     13.56222        -0.001299     -0.001549     -0.000902
      1.12944      6.79539      7.85265         0.000573     -0.000135     -0.001137
      4.03052      0.33067     10.24905         0.000447      0.000286      0.000846
      5.40653      2.19185      6.29168        -0.000333      0.000638      0.001403
      5.37425      4.74461      6.22845        -0.001154     -0.000134      0.000105
      3.22603      3.41918      9.41315        -0.000756     -0.000301     -0.002443
      1.75959      5.64556     10.27253         0.001353      0.001219      0.001495
      1.50559      1.41093     10.13508        -0.001715     -0.000349      0.000104
      2.52806      3.53054      6.33341         0.001081      0.001285      0.000050
      5.84013      3.54932      8.78255        -0.000432     -0.000124      0.002004
      3.66236      1.33770      7.75713         0.000726      0.000410      0.001204
      3.79414      5.63252      7.87584         0.000689      0.000081      0.000317
      0.79604      0.12047      2.17457         0.000849      0.000769      0.000304
      3.57990      0.06540      5.14111        -0.002355     -0.000153      0.001023
      3.61878      1.31437      2.31837        -0.000123     -0.000510      0.000001
      3.41650      4.60911     15.23152         0.001678      0.000177     -0.003668
      2.05020      2.22120      3.94107         0.001561      0.000568      0.000731
      2.02705      4.67711      3.88801         0.000271     -0.001060     -0.001351
      0.81881      0.08557      5.04372        -0.001929      0.000578     -0.000509
      1.80801      3.41743      1.34141         0.000554      0.000241     -0.000467
      4.85958      3.39497      3.91408        -0.000482      0.000181      0.001100
      3.73249      5.53601      2.38442        -0.000346      0.000122      0.001128
      1.76300      5.59035     16.61660         0.000217     -0.000038      0.000989
      2.58675      0.14339      9.00469         0.000379     -0.000386      0.000852
      4.61500      0.03087      1.09956         0.000110     -0.000428     -0.000289
      0.99532      3.45861      5.10862         0.000154      0.000064     -0.000256
      2.12383      3.50017     16.43715        -0.000548     -0.001709      0.003226
      4.97983      0.08771      6.58927         0.002034      0.000061     -0.000233
      3.32481      3.43137      2.69451         0.001218      0.001012     -0.001999
      1.50822      3.50526     10.55774         0.000458      0.000938     -0.001629
      4.15686      3.48377      7.55338        -0.000356     -0.000269      0.002804
      2.27800      0.06600      3.54892        -0.002961     -0.001090     -0.001870
      3.07764      0.12732     15.08001         0.000900      0.000426      0.000393
      5.60617      0.10007     11.73770        -0.000648     -0.000474     -0.000045
      4.52213      3.49618     13.50986        -0.000048      0.001031     -0.000862
 -----------------------------------------------------------------------------------
    total drift:                               -0.001571      0.002723     -0.003013
```

Strain 3 reversed is ε₃ = −1%.

```
point 1
DAV:  12    -0.473280941984E+03    0.73116E-07   -0.77711E-06  2040   0.380E-02
   1 F= -.47328094E+03 E0= -.47328094E+03  d E =-.958228E-43
  in kB       6.96876     0.51666    13.01140    -0.15159     0.48162     1.65404
  largest force 111.0 meV/Å
point 2
DAV:  14    -0.473292556841E+03   -0.72483E-07   -0.64611E-07  1240   0.139E-02
   1 F= -.47329256E+03 E0= -.47329256E+03  d E =-.138077E-16
  in kB      -2.14596    -3.53277     2.60433     0.33473     1.40323     0.38995
  largest force 36.3 meV/Å
point 3
DAV:  14    -0.473295699409E+03   -0.41699E-07   -0.39910E-07  1240   0.110E-02
   1 F= -.47329570E+03 E0= -.47329570E+03  d E =-.119781E-18
  in kB       0.61782    -2.21897     5.34228     0.13041     0.90121     0.78061
  largest force 22.5 meV/Å
point 4
DAV:  16    -0.473296528038E+03    0.21122E-05   -0.88320E-06  2336   0.423E-02
   1 F= -.47329653E+03 E0= -.47329653E+03  d E =-.181388E-19
  in kB       1.86940    -1.14514     6.66294     0.14732     0.96670     0.82047
  largest force 38.2 meV/Å
point 5
DAV:  17    -0.473260540854E+03   -0.11150E-05   -0.24997E-06  1744   0.279E-02
   1 F= -.47326054E+03 E0= -.47326054E+03  d E =-.629916E-17
  in kB      -0.13803    -2.26124     4.70972     0.29553     1.41180     0.18382
  largest force 89.6 meV/Å
point 6
DAV:  14    -0.473293899705E+03   -0.35652E-07   -0.34518E-07  1240   0.977E-03
   1 F= -.47329390E+03 E0= -.47329390E+03  d E =-.279195E-17
  in kB       0.19075    -2.22254     5.02648     0.23100     1.14916     0.69886
  largest force 23.6 meV/Å
point 7
DAV:  14    -0.473296338681E+03   -0.54795E-07   -0.47577E-07  1240   0.109E-02
   1 F= -.47329634E+03 E0= -.47329634E+03  d E =-.669267E-19
  in kB       0.78038    -2.07858     5.56208     0.16650     1.01031     0.79618
  largest force 11.7 meV/Å
point 8
DAV:  14    -0.473296480097E+03   -0.42608E-07   -0.43687E-07  1192   0.105E-02
   1 F= -.47329648E+03 E0= -.47329648E+03  d E =-.327564E-19
  in kB       0.92563    -2.04772     5.71477     0.15392     0.98211     0.81669
  largest force 11.6 meV/Å
point 9
DAV:  14    -0.473296622261E+03   -0.18117E-07   -0.18658E-07  1120   0.825E-03
   1 F= -.47329662E+03 E0= -.47329662E+03  d E =-.153967E-18
  in kB       0.52803    -2.20496     5.36597     0.17749     0.99361     0.77871
  largest force 5.9 meV/Å
point 10
DAV:  14    -0.473296596459E+03   -0.39363E-07   -0.27531E-07  1216   0.111E-02
   1 F= -.47329660E+03 E0= -.47329660E+03  d E =-.526622E-18
  in kB      -0.12933    -2.40268     4.76835     0.20422     1.01660     0.68199
  largest force 5.6 meV/Å
point 11
DAV:  14    -0.473296596646E+03   -0.19281E-08   -0.40200E-08  1120   0.409E-03
   1 F= -.47329660E+03 E0= -.47329660E+03  d E =-.524852E-18
  in kB      -0.13096    -2.40489     4.76701     0.20445     1.01674     0.68272
  largest force 4.9 meV/Å
```

The last point's cell, positions and forces are:

```
  volume of cell :      600.72
      direct lattice vectors                 reciprocal lattice vectors
     5.436280600 -0.000368300  0.001404300     0.183953600 -0.002648193 -0.017348059
     0.097352500  6.758264100  0.000643100     0.000010267  0.147966932 -0.000936912
     1.543489600  0.103425300 16.350911300    -0.000015799 -0.000005592  0.061160197

 POSITION                                       TOTAL-FORCE (eV/Angst)
 -----------------------------------------------------------------------------------
      1.73415      6.49592     13.14112        -0.000934      0.001337      0.001461
      4.73267      6.77714     16.31156         0.003079     -0.001287     -0.002200
      6.10523      2.28740     12.02266         0.001442     -0.000724      0.000610
      5.31750      4.51329     11.24983         0.001078      0.001778      0.000936
      3.64416      2.31380     15.12138        -0.000965     -0.000460      0.000484
      1.57641      1.44472     16.12853         0.000692      0.000085      0.001009
      4.41537      3.42735      0.97111         0.003197      0.000665      0.003694
      2.71445      3.89638     12.00908         0.003335      0.000483     -0.002303
      6.45693      3.53081     14.45227        -0.002370     -0.000178      0.002647
      3.90924      1.33581     12.80108        -0.000621     -0.000751      0.000129
      4.65377      5.80137     13.28484        -0.000887      0.000569     -0.000627
      1.15585      6.76042      7.64943        -0.000134      0.001722     -0.000402
      4.01185      0.37164     10.05016        -0.001690     -0.002492      0.000586
      5.42659      2.18469      6.17793         0.001342     -0.000667      0.000961
      5.36366      4.74895      6.08291         0.000438     -0.000415      0.001437
      3.29358      3.38836      9.29641        -0.002780      0.000082     -0.003557
      1.77785      5.63786     10.06938        -0.001638      0.000231     -0.001658
      1.48086      1.40920      9.89723         0.001004      0.000297     -0.001033
      2.52531      3.56401      6.23913         0.001629     -0.001513     -0.002421
      5.89789      3.57194      8.57792        -0.000612     -0.000913      0.002900
      3.65070      1.34312      7.59232         0.000083      0.000351      0.002626
      3.82178      5.62651      7.76041         0.000324      0.000625      0.001160
      0.85478      0.15677      2.03230        -0.003132     -0.000836      0.000077
      3.56337      6.78978      5.11904         0.000030      0.000763     -0.000859
      3.65216      1.32066      2.29129         0.001049      0.000631      0.000147
      3.51021      4.61328     15.02959        -0.000198     -0.000228      0.000076
      2.07776      2.21867      3.89972        -0.000363      0.000657     -0.000290
      2.01934      4.68628      3.80796        -0.000459      0.000001      0.000543
      0.68874      0.09782      4.82365         0.000169      0.000412     -0.000204
      1.74213      3.39214      1.38104         0.002519      0.002050     -0.002737
      4.88454      3.37389      3.82407        -0.000101     -0.000802     -0.000664
      3.77737      5.53857      2.36919         0.000983     -0.000748     -0.000895
      1.72871      5.58849     16.25773         0.000005     -0.000273     -0.000253
      2.58349      0.14185      8.81452        -0.000014      0.000583     -0.000089
      4.61854      0.04094      1.07217        -0.000506     -0.000386      0.000352
      1.00526      3.46097      5.01620         0.000284     -0.000398      0.000439
      2.12150      3.50329     16.11093        -0.002764     -0.001001      0.000148
      4.96553      0.08566      6.44861        -0.001159     -0.000068      0.000118
      3.32746      3.43637      2.64795        -0.001731     -0.001545     -0.002046
      1.52923      3.49453     10.36347         0.000208     -0.000355     -0.000233
      4.17355      3.48351      7.41923         0.000222      0.000959      0.002186
      2.27142      0.07107      3.46096         0.000965      0.000449     -0.000438
      3.07267      0.12300     14.78495         0.000111      0.001352      0.000414
      5.60641      0.08989     11.49194        -0.000797      0.001076     -0.001172
      4.53157      3.49272     13.26223        -0.000333     -0.001119     -0.001058
 -----------------------------------------------------------------------------------
    total drift:                                0.001304      0.001183      0.000393
```

Strain 4 is ε₄ = 1.5%.

```
point 1
DAV:  12    -0.473295448868E+03    0.17065E-05   -0.91333E-06  2024   0.417E-02
   1 F= -.47329545E+03 E0= -.47329545E+03  d E =-.255507E-21
  in kB      -5.79096    -5.68492    -6.39888     2.09224    -6.30825     0.13671
  largest force 59.5 meV/Å
point 2
DAV:  14    -0.473297978606E+03   -0.64923E-07   -0.45127E-07  1296   0.119E-02
   1 F= -.47329798E+03 E0= -.47329798E+03  d E =-.773275E-15
  in kB      -6.35415    -5.73796    -7.32580     2.50392    -4.97776    -0.22680
  largest force 8.8 meV/Å
point 3
DAV:  14    -0.473298577088E+03   -0.26703E-07   -0.30535E-07  1240   0.108E-02
   1 F= -.47329858E+03 E0= -.47329858E+03  d E =-.175109E-13
  in kB      -6.02129    -5.39566    -6.82004     2.43493    -5.15117    -0.10505
  largest force 6.3 meV/Å
point 4
DAV:  19    -0.473297781926E+03   -0.64560E-06   -0.23441E-06  1448   0.341E-02
   1 F= -.47329778E+03 E0= -.47329778E+03  d E =-.310947E-12
  in kB      -4.83123    -4.13943    -5.34245     2.27819    -5.51866     0.08168
  largest force 35.7 meV/Å
point 5
DAV:  14    -0.473298623652E+03   -0.33579E-07   -0.20362E-07  1240   0.842E-03
   1 F= -.47329862E+03 E0= -.47329862E+03  d E =-.299961E-13
  in kB      -6.01057    -5.38981    -6.75791     2.39513    -5.23350    -0.07504
  largest force 2.4 meV/Å
point 6
DAV:  14    -0.473298634124E+03   -0.35526E-06   -0.18341E-06  1216   0.196E-02
   1 F= -.47329863E+03 E0= -.47329863E+03  d E =-.753300E-13
  in kB      -6.08614    -5.39603    -6.80984     2.39101    -5.24185    -0.06284
  largest force 24.1 meV/Å
point 7
DAV:  14    -0.473298625162E+03   -0.79686E-07   -0.10993E-06  1216   0.160E-02
   1 F= -.47329863E+03 E0= -.47329863E+03  d E =-.395971E-13
  in kB      -5.99379    -5.37684    -6.74045     2.40491    -5.23324    -0.06652
  largest force 12.0 meV/Å
point 8
DAV:  14    -0.473298582491E+03   -0.11685E-05   -0.12647E-06  1240   0.232E-02
   1 F= -.47329858E+03 E0= -.47329858E+03  d E =-.698997E-13
  in kB      -5.99781    -5.31156    -6.72482     2.38685    -5.21646    -0.11056
  largest force 6.1 meV/Å
point 9
DAV:  14    -0.473298632988E+03   -0.73349E-07   -0.78610E-07  1240   0.156E-02
   1 F= -.47329863E+03 E0= -.47329863E+03  d E =-.782578E-13
  in kB      -6.03135    -5.36030    -6.74884     2.38722    -5.22883    -0.06334
  largest force 6.8 meV/Å
point 10
DAV:  14    -0.473298629233E+03   -0.12318E-06   -0.14381E-06  1240   0.212E-02
   1 F= -.47329863E+03 E0= -.47329863E+03  d E =-.596573E-13
  in kB      -5.98349    -5.37932    -6.72841     2.39481    -5.22998    -0.06391
  largest force 9.7 meV/Å
point 11
DAV:  14    -0.473298626717E+03    0.38061E-07   -0.72926E-07  1240   0.159E-02
   1 F= -.47329863E+03 E0= -.47329863E+03  d E =-.111296E-12
  in kB      -6.05191    -5.38607    -6.76508     2.39287    -5.21612    -0.07672
  largest force 5.4 meV/Å
point 12
DAV:  14    -0.473298627227E+03   -0.10768E-07   -0.14518E-07  1120   0.769E-03
   1 F= -.47329863E+03 E0= -.47329863E+03  d E =-.108500E-12
  in kB      -6.07968    -5.41526    -6.79248     2.39276    -5.21571    -0.07660
  largest force 5.3 meV/Å
```

The last point's cell, positions and forces are:

```
  volume of cell :      606.75
      direct lattice vectors                 reciprocal lattice vectors
     5.436280600 -0.000357700  0.001415700     0.183953600 -0.002519525 -0.017155682
     0.097352500  6.758269000  0.051336600     0.000010268  0.147982212 -0.002037410
     1.543489600  0.227295800 16.516847700    -0.000015799 -0.000459733  0.060552044

 POSITION                                       TOTAL-FORCE (eV/Angst)
 -----------------------------------------------------------------------------------
      1.70867      6.62083     13.34809         0.001033     -0.000482      0.000246
      4.75010      6.88109     16.49922        -0.000245      0.001935      0.000358
      6.09669      2.38311     12.15303        -0.000175     -0.000516     -0.000309
      5.32358      4.61091     11.40593        -0.000429     -0.000281      0.000047
      3.63992      2.42218     15.27408         0.000533     -0.000113      0.000605
      1.59467      1.56070     16.31813        -0.000099     -0.000034     -0.000180
      4.46262      3.42998      1.04572        -0.001362     -0.000127     -0.001446
      2.71884      3.97348     12.13509         0.000868     -0.000694      0.000255
      6.42761      3.64245     14.65447         0.001191     -0.000307     -0.000027
      3.90864      1.43783     12.94465         0.000682     -0.000316     -0.000641
      4.62929      5.89792     13.43870        -0.000399     -0.000402     -0.000573
      1.13809      6.82696      7.80945        -0.000670     -0.000071      0.000191
      4.01882      0.43180     10.14877         0.000564     -0.000015      0.000050
      5.43056      2.23533      6.26931        -0.000009      0.000082     -0.000401
      5.36747      4.79342      6.18673         0.000369      0.000048     -0.000135
      3.25928      3.46358      9.38164         0.000140      0.000485      0.000460
      1.77547      5.72065     10.22063        -0.000543     -0.000309     -0.000608
      1.49166      1.48816     10.02524        -0.000106      0.000138      0.000083
      2.53224      3.61078      6.30771        -0.000553     -0.000195      0.000616
      5.86700      3.63717      8.71327         0.000404      0.000402      0.000544
      3.64634      1.40101      7.67344         0.000747      0.000077      0.001576
      3.81011      5.68983      7.86398         0.001012     -0.000612      0.001078
      0.82397      0.16850      2.10192        -0.000488     -0.000062      0.000019
      3.52354      0.08261      5.12918         0.000354      0.000010     -0.001216
      3.62944      1.33019      2.30767         0.000085      0.000173     -0.000428
      3.48230      4.71862     15.17716        -0.000750     -0.000182     -0.000530
      2.07420      2.25269      3.94516         0.000505     -0.000519     -0.000373
      2.00958      4.71408      3.86803         0.000501      0.000552      0.000073
      0.75478      0.13921      4.93579         0.000750     -0.000275      0.001052
      1.78174      3.40561      1.38425        -0.000910     -0.000504      0.000293
      4.87015      3.39734      3.90226         0.000043     -0.000045     -0.001052
      3.76345      5.55102      2.42416         0.000226      0.000040     -0.001159
      1.75895      5.71239     16.48547        -0.000651      0.000091     -0.000907
      2.58421      0.21361      8.90916         0.000147     -0.000171     -0.000141
      4.61712      0.03945      1.08172         0.000230     -0.000142      0.000031
      1.00236      3.49757      5.08932         0.000138     -0.000189      0.000006
      2.12638      3.61728     16.29967         0.000083      0.003060      0.002242
      4.97241      0.13780      6.52059        -0.005314      0.000318     -0.000398
      3.32858      3.45547      2.69747        -0.002781      0.002186      0.001375
      1.52066      3.57998     10.49100         0.000298     -0.000365     -0.002017
      4.16682      3.54017      7.51389        -0.000139     -0.000091     -0.000487
      2.27420      0.09597      3.50338         0.001799     -0.001142      0.000462
      3.07463      0.23229     14.92851         0.000880     -0.000274      0.000598
      5.60805      0.18311     11.60945         0.001189     -0.000869      0.000542
      4.52900      3.59249     13.41420         0.000851     -0.000297      0.000224
 -----------------------------------------------------------------------------------
    total drift:                               -0.002038      0.003225     -0.002131
```

Strain 4 reversed is ε₄ = −1.5%.

```
point 1
DAV:  12    -0.473295707451E+03    0.11387E-05   -0.54048E-06  1848   0.376E-02
   1 F= -.47329571E+03 E0= -.47329571E+03  d E =-.135040E-12
  in kB      -5.93435    -5.32502    -4.96431    -2.05922     6.30095    -0.34958
  largest force 58.4 meV/Å
point 2
DAV:  24    -0.473298289821E+03   -0.19302E-06   -0.24627E-06  1360   0.302E-02
   1 F= -.47329829E+03 E0= -.47329829E+03  d E =-.640418E-38
  in kB      -5.01756    -4.55197    -3.76808    -2.46054     5.10013    -0.07520
  largest force 32.0 meV/Å
point 3
DAV:  14    -0.473297499319E+03   -0.38082E-07   -0.36434E-07  1240   0.908E-03
   1 F= -.47329750E+03 E0= -.47329750E+03  d E =-.449172E-19
  in kB      -5.31514    -5.07359    -4.19871    -2.38179     5.39945    -0.17296
  largest force 21.4 meV/Å
point 4
DAV:  26    -0.473298530347E+03    0.46954E-06   -0.12170E-06  1240   0.207E-02
   1 F= -.47329853E+03 E0= -.47329853E+03  d E =-.275682E-15
  in kB      -5.04810    -4.65320    -3.89197    -2.36443     5.37212    -0.12417
  largest force 30.8 meV/Å
point 5
DAV:  14    -0.473298072846E+03   -0.85347E-08   -0.20199E-07  1240   0.114E-02
   1 F= -.47329807E+03 E0= -.47329807E+03  d E =-.100329E-13
  in kB      -5.30411    -4.94182    -4.22820    -2.35801     5.45949    -0.12445
  largest force 13.2 meV/Å
point 6
DAV:  14    -0.473298519588E+03   -0.45591E-07   -0.46349E-07  1240   0.110E-02
   1 F= -.47329852E+03 E0= -.47329852E+03  d E =-.118605E-14
  in kB      -5.20893    -4.82233    -4.05748    -2.40614     5.30548    -0.09866
  largest force 7.5 meV/Å
point 7
DAV:  14    -0.473298534584E+03    0.56541E-07   -0.10601E-06  1256   0.174E-02
   1 F= -.47329853E+03 E0= -.47329853E+03  d E =-.216701E-14
  in kB      -5.24271    -4.85824    -4.07829    -2.41415     5.27329    -0.07355
  largest force 4.9 meV/Å
point 8
DAV:  14    -0.473298552651E+03    0.46093E-07   -0.14967E-06  1240   0.166E-02
   1 F= -.47329855E+03 E0= -.47329855E+03  d E =-.261737E-14
  in kB      -5.29125    -4.85788    -4.11689    -2.40267     5.27654    -0.08379
  largest force 8.0 meV/Å
point 9
DAV:  14    -0.473298525124E+03   -0.25793E-06   -0.94169E-07  1248   0.171E-02
   1 F= -.47329853E+03 E0= -.47329853E+03  d E =-.121215E-14
  in kB      -5.09974    -4.75353    -3.94587    -2.42663     5.27332    -0.08347
  largest force 6.4 meV/Å
point 10
DAV:  14    -0.473297832003E+03   -0.27190E-07   -0.29319E-07  1240   0.994E-03
   1 F= -.47329783E+03 E0= -.47329783E+03  d E =-.671098E-16
  in kB      -4.77003    -4.70249    -3.65174    -2.48168     5.23665    -0.08053
  largest force 11.4 meV/Å
point 11
DAV:  14    -0.473298431196E+03   -0.31323E-07   -0.29891E-07  1224   0.102E-02
   1 F= -.47329843E+03 E0= -.47329843E+03  d E =-.319284E-15
  in kB      -5.00871    -4.78594    -3.86089    -2.44040     5.24680    -0.06038
  largest force 4.6 meV/Å
point 12
DAV:  14    -0.473298431363E+03   -0.53187E-08   -0.49621E-08  1120   0.412E-03
   1 F= -.47329843E+03 E0= -.47329843E+03  d E =-.328043E-15
  in kB      -5.01733    -4.79359    -3.86918    -2.44046     5.24698    -0.06090
  largest force 4.7 meV/Å
```

The last point's cell, positions and forces are:

```
  volume of cell :      606.75
      direct lattice vectors                 reciprocal lattice vectors
     5.436280600 -0.000378900  0.001421300     0.183953600 -0.002777158 -0.017195407
     0.097352500  6.758259200 -0.050037400     0.000010266  0.147968299  0.000182219
     1.543489600 -0.020445200 16.515296300    -0.000015800  0.000448548  0.060551960

 POSITION                                       TOTAL-FORCE (eV/Angst)
 -----------------------------------------------------------------------------------
      1.73872      6.42863     13.21988         0.001663     -0.000865     -0.000275
      4.73993      6.67749     16.40697         0.000038      0.001436      0.000872
      6.09690      2.21190     12.11564        -0.000268     -0.000374     -0.000022
      5.31909      4.43139     11.34100         0.000037      0.000514      0.000065
      3.63097      2.21143     15.22563         0.000002     -0.000086      0.000275
      1.61644      1.31595     16.32596        -0.000042      0.000310      0.000160
      4.46639      3.41457      1.00085        -0.003279      0.000648     -0.003272
      2.71794      3.80361     12.07892         0.001085     -0.001548     -0.000809
      6.41386      3.37276     14.61320         0.002864      0.000401     -0.002444
      3.91536      1.23140     12.91290         0.000760      0.000418      0.001506
      4.67193      5.70578     13.38839        -0.000468     -0.000212      0.000189
      1.14198      6.73605      7.69945         0.000629     -0.001741     -0.000953
      4.02924      0.25904     10.14042        -0.001180      0.001155      0.001665
      5.40457      2.14088      6.20359         0.000621      0.000002      0.000362
      5.38099      4.70019      6.13561        -0.001920     -0.000171     -0.002334
      3.26397      3.34756      9.33057        -0.000561     -0.000969     -0.000327
      1.76141      5.56372     10.12135         0.000490     -0.000026      0.000601
      1.50415      1.33233     10.01449        -0.001672      0.000275     -0.001151
      2.52863      3.47564      6.25837        -0.000634      0.001505      0.000650
      5.87275      3.47667      8.65124        -0.000257      0.001934      0.000181
      3.66539      1.27976      7.67740         0.000459     -0.000007     -0.000115
      3.79568      5.56737      7.76428         0.002149     -0.000006      0.001631
      0.82375      0.09902      2.10237         0.000136      0.000152     -0.000107
      3.52081      0.01822      5.12943         0.000561      0.000237     -0.000316
      3.64503      1.30423      2.30546        -0.000349     -0.000198     -0.001297
      3.47116      4.50527     15.10290         0.003068      0.000538      0.002904
      2.04528      2.18695      3.88709         0.001398     -0.000189      0.000933
      2.03678      4.64793      3.82811         0.000647      0.000260     -0.000096
      0.75075      0.04266      4.93183         0.000391      0.000514     -0.000280
      1.78517      3.40913      1.32832        -0.003227     -0.000514      0.002367
      4.86972      3.37745      3.84872         0.000874     -0.001708     -0.001479
      3.74346      5.52351      2.32534         0.000469     -0.000036     -0.000258
      1.72641      5.46677     16.37807        -0.001099      0.000463     -0.000769
      2.58469      0.07091      8.90895         0.000177      0.000245     -0.000170
      4.61396      0.03202      1.08595         0.000204     -0.000117      0.000231
      1.00006      3.42114      5.03768        -0.000039      0.000046      0.000329
      2.12442      3.38648     16.24707         0.000387     -0.002195     -0.000592
      4.97135      0.03552      6.51889        -0.000473      0.001196      0.000934
      3.32658      3.41146      2.64840         0.001240      0.000200      0.002922
      1.52019      3.42062     10.43299        -0.002403     -0.000656      0.001904
      4.16582      3.42628      7.46047        -0.001260     -0.001890     -0.003295
      2.27305      0.03979      3.50368        -0.000223      0.000275      0.000450
      3.07171      0.01554     14.93239        -0.000826      0.000429     -0.000690
      5.60292      0.00746     11.61746         0.000335      0.000568     -0.000343
      4.52482      3.39607     13.35592        -0.000506     -0.000217      0.000262
 -----------------------------------------------------------------------------------
    total drift:                               -0.001747     -0.002347     -0.000260
```

Strain 5 is ε₅ = 1.5%.

```
point 1
DAV:  12    -0.473261600015E+03   -0.46050E-07   -0.72833E-06  1944   0.390E-02
   1 F= -.47326160E+03 E0= -.47326160E+03  d E =-.738049E-38
  in kB      -9.18529    -1.41433    -7.58704     0.13785     0.26269   -17.98243
  largest force 108.3 meV/Å
point 2
DAV:  16    -0.473269856895E+03   -0.70495E-06   -0.18294E-06  1600   0.267E-02
   1 F= -.47326986E+03 E0= -.47326986E+03  d E =-.651980E-12
  in kB      -8.74495    -0.70752    -6.60851     0.21713     0.02871   -15.08361
  largest force 31.0 meV/Å
point 3
DAV:  15    -0.473259764957E+03   -0.12003E-05   -0.21247E-05  3112   0.399E-02
   1 F= -.47325976E+03 E0= -.47325976E+03  d E =-.506349E-40
  in kB      -9.92211    -1.18275    -6.74096     0.11413    -0.20194   -12.84409
  largest force 77.9 meV/Å
point 4
DAV:  14    -0.473269714910E+03   -0.40229E-07   -0.39930E-07  1240   0.122E-02
   1 F= -.47326971E+03 E0= -.47326971E+03  d E =-.370347E-11
  in kB      -8.80023    -0.66909    -6.45737     0.17101    -0.02667   -14.66353
  largest force 11.0 meV/Å
point 5
DAV:  26    -0.473269921663E+03    0.20290E-06   -0.17786E-06  1400   0.209E-02
   1 F= -.47326992E+03 E0= -.47326992E+03  d E =-.313718E-11
  in kB      -8.89902    -0.88478    -6.70579     0.20621     0.00736   -14.94916
  largest force 14.8 meV/Å
point 6
DAV:  14    -0.473270026876E+03   -0.15680E-07   -0.13925E-07  1216   0.739E-03
   1 F= -.47327003E+03 E0= -.47327003E+03  d E =-.226756E-45
  in kB      -8.92746    -0.83149    -6.75213     0.19852     0.00801   -14.94364
  largest force 7.3 meV/Å
point 7
DAV:  14    -0.473269998567E+03   -0.31054E-07   -0.22433E-07  1224   0.772E-03
   1 F= -.47327000E+03 E0= -.47327000E+03  d E =-.263365E-42
  in kB      -9.34755    -0.87805    -7.14207     0.15637     0.09447   -15.08304
  largest force 13.7 meV/Å
point 8
DAV:  14    -0.473270141704E+03   -0.20358E-07   -0.22502E-07  1168   0.875E-03
   1 F= -.47327014E+03 E0= -.47327014E+03  d E =-.171098E-44
  in kB      -9.05670    -0.80098    -6.86539     0.17307     0.05194   -15.10511
  largest force 4.8 meV/Å
point 9
DAV:  14    -0.473266287129E+03   -0.26841E-07   -0.23894E-07  1176   0.894E-03
   1 F= -.47326629E+03 E0= -.47326629E+03  d E =-.117288E-47
  in kB      -7.76725    -0.63840    -5.74642     0.23394    -0.08513   -15.17360
  largest force 24.8 meV/Å
point 10
DAV:  14    -0.473270026380E+03   -0.37842E-07   -0.29544E-07  1240   0.111E-02
   1 F= -.47327003E+03 E0= -.47327003E+03  d E =-.345284E-11
  in kB      -8.70777    -0.72223    -6.56430     0.18005     0.03059   -15.09639
  largest force 2.8 meV/Å
point 11
DAV:  14    -0.473269663467E+03   -0.10768E-07   -0.16618E-07  1144   0.762E-03
   1 F= -.47326966E+03 E0= -.47326966E+03  d E =-.620542E-12
  in kB      -8.40892    -0.68951    -6.36544     0.16933     0.02677   -15.10739
  largest force 5.9 meV/Å
point 12
DAV:  14    -0.473269975966E+03   -0.20002E-07   -0.15004E-07  1144   0.724E-03
   1 F= -.47326998E+03 E0= -.47326998E+03  d E =-.317770E-11
  in kB      -8.66028    -0.72042    -6.54587     0.17609     0.03572   -15.10424
  largest force 4.8 meV/Å
point 13
DAV:  14    -0.473269976084E+03   -0.48167E-08   -0.41224E-08  1108   0.420E-03
   1 F= -.47326998E+03 E0= -.47326998E+03  d E =-.314692E-11
  in kB      -8.66639    -0.72606    -6.55203     0.17600     0.03568   -15.10410
  largest force 4.5 meV/Å
```

The last point's cell, positions and forces are:

```
  volume of cell :      606.75
      direct lattice vectors                 reciprocal lattice vectors
     5.436291200 -0.000368300  0.042190600     0.184092766 -0.002648194 -0.018555274
     0.097357400  6.758264100  0.001379700     0.000017224  0.147966932 -0.000927672
     1.667360100  0.103425300 16.527648200    -0.000469940 -0.000005592  0.060552120

 POSITION                                       TOTAL-FORCE (eV/Angst)
 -----------------------------------------------------------------------------------
      1.80971      6.56611     13.30138        -0.001214      0.000666      0.002156
      4.87312      6.80017     16.47327         0.000642      0.000172     -0.000327
      6.19678      2.30156     12.17762         0.000202      0.000105     -0.000881
      5.40823      4.52456     11.41282        -0.000151     -0.000440     -0.000403
      3.75149      2.31534     15.26924        -0.000062     -0.000350     -0.000256
      1.73960      1.43903     16.35110        -0.001110      0.000010     -0.000732
      4.47147      3.42249      1.05771        -0.003360      0.000224     -0.002921
      2.82055      3.87675     12.12183         0.000117     -0.000040     -0.000698
      6.53217      3.50663     14.69435         0.001817      0.001004     -0.001346
      4.01409      1.33603     12.95301        -0.000591     -0.000218      0.000683
      4.74515      5.80054     13.44005        -0.001878     -0.000514     -0.000867
      1.17495      6.78054      7.77294         0.000995      0.000323     -0.000847
      4.09682      0.33052     10.17127         0.000660     -0.000008      0.000037
      5.46717      2.18557      6.27876         0.000358      0.000278     -0.000448
      5.42419      4.74615      6.20253         0.000540     -0.000143     -0.000848
      3.34758      3.39640      9.39033        -0.001244      0.000875     -0.001552
      1.85112      5.64119     10.18451         0.000079      0.000146     -0.000606
      1.56551      1.41391     10.01907         0.000999     -0.000579      0.000272
      2.58606      3.53223      6.30076         0.000072      0.000752      0.001016
      5.93390      3.56246      8.72878        -0.000924     -0.001586      0.000093
      3.69843      1.33839      7.70176         0.000083      0.000161      0.000814
      3.83985      5.62352      7.83644         0.001378      0.000341      0.001395
      0.83052      0.11378      2.12658         0.000938      0.001384     -0.000907
      3.58150      0.05579      5.13513        -0.002078     -0.000841      0.001618
      3.65515      1.31814      2.32829         0.001298      0.000104      0.000655
      3.60912      4.61428     15.17884         0.002556     -0.000062      0.003236
      2.07708      2.21611      3.92961         0.002091      0.000086      0.002323
      2.05137      4.67943      3.87237        -0.000548     -0.000024     -0.000111
      0.81020      0.08841      4.95971        -0.002266      0.000082     -0.002870
      1.79537      3.40919      1.37041        -0.002404     -0.001153      0.002859
      4.88735      3.39223      3.91416         0.000465     -0.000122     -0.001293
      3.76411      5.53527      2.38789         0.001542      0.000046      0.000308
      1.86332      5.58965     16.44238         0.000202     -0.000077      0.000069
      2.64207      0.14259      8.92607        -0.000103     -0.000163     -0.000074
      4.62177      0.03534      1.11435         0.000043     -0.000080     -0.000091
      1.03782      3.45683      5.07328        -0.000019     -0.000113      0.000113
      2.25558      3.50003     16.29276         0.000430     -0.000071     -0.000557
      5.01262      0.08364      6.56093         0.000120     -0.000195      0.001411
      3.34361      3.43194      2.70228        -0.000103      0.000061      0.000957
      1.60210      3.50348     10.47141        -0.000108     -0.000058     -0.000345
      4.22290      3.48123      7.51747        -0.000011     -0.000262     -0.000065
      2.30272      0.06571      3.51740         0.000951      0.000010      0.000748
      3.18402      0.12236     14.95062         0.000215      0.000175     -0.000060
      5.68559      0.10223     11.64889        -0.000663      0.000268     -0.001319
      4.63441      3.49479     13.41886         0.000043     -0.000174     -0.000338
 -----------------------------------------------------------------------------------
    total drift:                               -0.001274      0.000076      0.003660
```

Strain 5 reversed is ε₅ = −1.5%.

```
point 1
DAV:  12    -0.473261538828E+03    0.69267E-06   -0.74427E-06  1920   0.382E-02
   1 F= -.47326154E+03 E0= -.47326154E+03  d E =-.134064E-13
  in kB      -1.44495    -9.39046    -2.74309    -0.12788    -0.22805    18.17733
  largest force 117.6 meV/Å
point 2
DAV:  14    -0.473270111997E+03   -0.17782E-07   -0.29135E-07  1248   0.105E-02
   1 F= -.47327011E+03 E0= -.47327011E+03  d E =-.358422E-39
  in kB      -3.21448   -10.08273    -4.86856    -0.09694     0.16135    14.64398
  largest force 12.8 meV/Å
point 3
DAV:  14    -0.473270412060E+03   -0.13359E-07   -0.30178E-07  1240   0.119E-02
   1 F= -.47327041E+03 E0= -.47327041E+03  d E =-.239609E-30
  in kB      -2.83935    -9.93030    -4.37980    -0.09598     0.04944    14.67009
  largest force 8.0 meV/Å
point 4
DAV:  14    -0.473270544740E+03   -0.33520E-07   -0.35083E-07  1216   0.109E-02
   1 F= -.47327054E+03 E0= -.47327054E+03  d E =-.242157E-29
  in kB      -2.60623    -9.86935    -4.19291    -0.09331     0.03435    14.89344
  largest force 4.2 meV/Å
point 5
DAV:  24    -0.473265422485E+03    0.26687E-06   -0.79387E-06  1840   0.409E-02
   1 F= -.47326542E+03 E0= -.47326542E+03  d E =-.595117E-33
  in kB      -1.15062    -9.24735    -3.13481    -0.12639     0.02802    15.83369
  largest force 41.9 meV/Å
point 6
DAV:  14    -0.473270476231E+03   -0.78318E-07   -0.75227E-07  1240   0.165E-02
   1 F= -.47327048E+03 E0= -.47327048E+03  d E =-.395495E-29
  in kB      -2.35101    -9.77092    -4.01783    -0.11264     0.01435    15.04510
  largest force 6.1 meV/Å
point 7
DAV:  14    -0.473270525981E+03   -0.17601E-06   -0.95728E-07  1240   0.178E-02
   1 F= -.47327053E+03 E0= -.47327053E+03  d E =-.772490E-29
  in kB      -2.44557    -9.80962    -4.10767    -0.10986     0.03689    14.96535
  largest force 12.1 meV/Å
point 8
DAV:  14    -0.473270484726E+03   -0.27365E-07   -0.27500E-07  1120   0.101E-02
   1 F= -.47327048E+03 E0= -.47327048E+03  d E =-.861388E-29
  in kB      -2.42096    -9.80509    -4.06165    -0.12457    -0.00150    14.96913
  largest force 4.2 meV/Å
point 9
DAV:  14    -0.473269798353E+03   -0.21348E-07   -0.41969E-07  1224   0.134E-02
   1 F= -.47326980E+03 E0= -.47326980E+03  d E =-.210318E-27
  in kB      -2.72464    -9.93419    -4.23074    -0.14299    -0.06380    14.80690
  largest force 12.7 meV/Å
point 10
DAV:  14    -0.473270427254E+03   -0.34801E-07   -0.34784E-07  1120   0.113E-02
   1 F= -.47327043E+03 E0= -.47327043E+03  d E =-.570792E-28
  in kB      -2.52986    -9.85872    -4.13339    -0.13440    -0.00579    14.93120
  largest force 4.6 meV/Å
point 11
DAV:  14    -0.473270427425E+03   -0.45111E-08   -0.63936E-08  1120   0.492E-03
   1 F= -.47327043E+03 E0= -.47327043E+03  d E =-.570117E-28
  in kB      -2.52865    -9.85680    -4.13227    -0.13462    -0.00563    14.93040
  largest force 3.5 meV/Å
```

The last point's cell, positions and forces are:

```
  volume of cell :      606.75
      direct lattice vectors                 reciprocal lattice vectors
     5.436270000 -0.000368300 -0.039353600     0.183835130 -0.002648192 -0.015795816
     0.097347600  6.758264100 -0.000080500     0.000003310  0.147966932 -0.000927518
     1.419619100  0.103425300 16.504495800     0.000438340 -0.000005593  0.060551883

 POSITION                                       TOTAL-FORCE (eV/Angst)
 -----------------------------------------------------------------------------------
      1.67436      6.45857     13.23458        -0.001471      0.002353      0.001226
      4.60885      6.76151     16.43241         0.001144     -0.002971      0.000437
      5.99753      2.29454     12.09388         0.000340     -0.000851     -0.000108
      5.23210      4.52027     11.33719         0.000009     -0.000968     -0.001116
      3.51909      2.32247     15.23414         0.001054     -0.000065     -0.000034
      1.47032      1.43836     16.29327        -0.000470     -0.000017     -0.001263
      4.44896      3.42348      0.98171         0.000249     -0.000111     -0.000311
      2.62049      3.89494     12.09047         0.001291     -0.001447     -0.001125
      6.31896      3.50126     14.56597        -0.000337      0.001104      0.000457
      3.81511      1.33387     12.91251         0.000101     -0.000409      0.000872
      4.58424      5.80832     13.40715        -0.000506     -0.000361     -0.000141
      1.10183      6.77775      7.73911         0.000972     -0.000008     -0.000187
      3.94923      0.36403     10.12324        -0.000128      0.000626      0.001204
      5.36533      2.19013      6.19513         0.000018      0.000705     -0.000650
      5.31560      4.74635      6.11514         0.000820     -0.000109      0.000375
      3.17618      3.41095      9.32490        -0.000129     -0.000442     -0.000623
      1.68541      5.64312     10.16003        -0.000392     -0.000726     -0.002087
      1.42395      1.40816     10.01940        -0.000598     -0.000787      0.000144
      2.47067      3.55380      6.26977        -0.000396      0.002128      0.000281
      5.80716      3.55933      8.63430        -0.000030     -0.001038     -0.000828
      3.61180      1.34108      7.65036        -0.000642      0.000614     -0.000156
      3.76472      5.63311      7.79450         0.001369     -0.000110      0.001147
      0.81120      0.14729      2.08055         0.000603      0.003478     -0.000042
      3.47085      0.05064      5.11575        -0.002174     -0.002353      0.000983
      3.61296      1.31694      2.27892         0.000459      0.000195      0.000414
      3.34439      4.61447     15.10304        -0.001160     -0.000599     -0.001848
      2.04129      2.22319      3.90201         0.000927      0.000067      0.000703
      1.99772      4.68231      3.82742        -0.000998      0.000229      0.000661
      0.70583      0.09248      4.91821        -0.000720     -0.000041     -0.001293
      1.76305      3.40976      1.34619        -0.000229     -0.001284      0.000363
      4.85377      3.37849      3.82971        -0.000464      0.000477      0.001568
      3.73806      5.53880      2.35753         0.000924      0.000079      0.000493
      1.61257      5.59164     16.41256         0.000888     -0.000295      0.001915
      2.52560      0.14155      8.89511        -0.000379     -0.000373     -0.000324
      4.60411      0.03654      1.05061         0.000016      0.000371     -0.000066
      0.96253      3.46095      5.05420         0.000043      0.000040     -0.000244
      1.99356      3.50689     16.25369        -0.000246      0.001554     -0.000554
      4.92961      0.08865      6.48004        -0.000059      0.000189      0.001276
      3.30908      3.43516      2.64231        -0.000579     -0.000753     -0.000240
      1.43669      3.49820     10.45362         0.000339     -0.000014     -0.000443
      4.10721      3.48445      7.45876         0.000018      0.000340     -0.000990
      2.24341      0.06977      3.48810         0.000675      0.001127      0.000725
      2.95838      0.13015     14.90710        -0.000161      0.000334     -0.000188
      5.52625      0.09025     11.58151         0.000160      0.000028     -0.000274
      4.42013      3.49862     13.35504        -0.000153      0.000093     -0.000109
 -----------------------------------------------------------------------------------
    total drift:                               -0.000710     -0.001633     -0.001879
```

Strain 6 is ε₆ = 1.5%.

```
point 1
DAV:  12    -0.473298584029E+03    0.37583E-06   -0.75376E-06  1936   0.403E-02
   1 F= -.47329858E+03 E0= -.47329858E+03  d E =-.971668E-15
  in kB      -6.15967    -5.52419    -5.36866    -5.28784     2.09772     0.03550
  largest force 84.5 meV/Å
point 2
DAV:  14    -0.473301048665E+03   -0.56243E-08   -0.21737E-07  1360   0.883E-03
   1 F= -.47330105E+03 E0= -.47330105E+03  d E =-.177159E-23
  in kB      -6.98989    -5.53142    -5.83818    -4.18659     2.52817     0.08522
  largest force 10.8 meV/Å
point 3
DAV:  14    -0.473301374192E+03   -0.19441E-07   -0.20112E-07  1240   0.686E-03
   1 F= -.47330137E+03 E0= -.47330137E+03  d E =-.123258E-16
  in kB      -6.70150    -5.31127    -5.56006    -4.27159     2.44186     0.04964
  largest force 7.0 meV/Å
point 4
DAV:  14    -0.473301200008E+03   -0.29693E-07   -0.27021E-07  1240   0.926E-03
   1 F= -.47330120E+03 E0= -.47330120E+03  d E =-.256009E-15
  in kB      -6.56464    -5.22613    -5.45966    -4.40530     2.34938     0.05387
  largest force 5.4 meV/Å
point 5
DAV:  14    -0.473301376817E+03   -0.19609E-07   -0.21732E-07  1136   0.835E-03
   1 F= -.47330138E+03 E0= -.47330138E+03  d E =-.282443E-15
  in kB      -6.63946    -5.29915    -5.52711    -4.38051     2.38323     0.05462
  largest force 6.2 meV/Å
point 6
DAV:  14    -0.473301380448E+03   -0.77023E-07   -0.71935E-07  1240   0.126E-02
   1 F= -.47330138E+03 E0= -.47330138E+03  d E =-.203736E-15
  in kB      -6.59892    -5.26538    -5.48621    -4.41876     2.37563     0.06426
  largest force 6.8 meV/Å
point 7
DAV:  14    -0.473301353060E+03   -0.31316E-07   -0.29414E-07  1120   0.891E-03
   1 F= -.47330135E+03 E0= -.47330135E+03  d E =-.137621E-15
  in kB      -6.74975    -5.33055    -5.59138    -4.36358     2.41405     0.07830
  largest force 5.3 meV/Å
point 8
DAV:  14    -0.473301198993E+03    0.34524E-06   -0.12599E-06  1368   0.204E-02
   1 F= -.47330120E+03 E0= -.47330120E+03  d E =-.202284E-15
  in kB      -6.68916    -5.19337    -5.50639    -4.12413     2.54371     0.05113
  largest force 15.8 meV/Å
point 9
DAV:  14    -0.473301408374E+03   -0.42855E-07   -0.11171E-06  1304   0.214E-02
   1 F= -.47330141E+03 E0= -.47330141E+03  d E =-.181522E-15
  in kB      -6.65527    -5.25577    -5.49821    -4.32564     2.43350     0.08399
  largest force 5.3 meV/Å
point 10
DAV:  14    -0.473301409284E+03   -0.21231E-07   -0.18632E-07  1160   0.741E-03
   1 F= -.47330141E+03 E0= -.47330141E+03  d E =-.213278E-15
  in kB      -6.73326    -5.33211    -5.57810    -4.32739     2.43221     0.08283
  largest force 2.8 meV/Å
```

The last point's cell, positions and forces are:

```
  volume of cell :      606.75
      direct lattice vectors                 reciprocal lattice vectors
     5.436277800  0.040403800  0.001418500     0.183983812 -0.004028072 -0.017174579
     0.148039500  6.758994200  0.000649600    -0.001099547  0.147975179 -0.000927543
     1.544265300  0.115001500 16.516072000    -0.000015758 -0.000005474  0.060548596

 POSITION                                       TOTAL-FORCE (eV/Angst)
 -----------------------------------------------------------------------------------
      1.78549      6.54525     13.28131         0.000718      0.000137      0.000485
      4.79642      6.81216     16.45797        -0.000133      0.000427     -0.000450
      6.12111      2.33665     12.13383         0.000512      0.000107      0.001281
      5.34939      4.56442     11.36960        -0.000230     -0.000307      0.001326
      3.65416      2.34204     15.25030        -0.000515     -0.000933     -0.000294
      1.61566      1.45467     16.32085        -0.000282      0.000301     -0.000698
      4.48517      3.46277      1.01785         0.001124      0.000208      0.001041
      2.74185      3.90030     12.10393        -0.000310      0.000780      0.000273
      6.45012      3.56151     14.63031        -0.000705      0.000846      0.000485
      3.93236      1.36496     12.93270         0.000533      0.000493     -0.000758
      4.71208      5.83131     13.42236         0.000521      0.000391      0.000175
      1.19587      6.77414      7.74752         0.000480      0.000664     -0.000640
      4.01114      0.37772     10.15711        -0.000500     -0.000807      0.001099
      5.43779      2.22953      6.24329        -0.000885     -0.000153     -0.001990
      5.39889      4.78811      6.15074         0.000482     -0.000338     -0.000464
      3.29032      3.41120      9.35913        -0.000423      0.000021      0.000683
      1.81094      5.65021     10.17027        -0.000693     -0.000335      0.000506
      1.48423      1.42023     10.00490         0.000802     -0.000463      0.002195
      2.55389      3.57182      6.28693         0.000308     -0.000014     -0.000874
      5.89852      3.61885      8.67635        -0.000332     -0.001673      0.000681
      3.66543      1.36515      7.67505         0.000384      0.000055      0.000868
      3.85220      5.65464      7.82436        -0.000278      0.000168     -0.000405
      0.82647      0.14696      2.10140         0.000123      0.000030     -0.001076
      3.51794      0.07769      5.13369        -0.000675      0.000004      0.000044
      3.64419      1.34768      2.30209         0.000122      0.000231     -0.000617
      3.50889      4.63727     15.13536         0.000148     -0.000262      0.000029
      2.08275      2.23568      3.92179         0.000042      0.000266     -0.000325
      2.05710      4.69691      3.84666        -0.000572      0.000075     -0.001755
      0.74805      0.10042      4.92964        -0.000523      0.000253     -0.001229
      1.80520      3.42256      1.35836         0.001178     -0.000790     -0.001053
      4.89794      3.41157      3.87192        -0.000126     -0.000169     -0.000467
      3.79866      5.56772      2.38119        -0.000010      0.000435     -0.001139
      1.78877      5.60602     16.43588         0.000697      0.000809      0.000358
      2.58288      0.15867      8.90992        -0.000096     -0.000134      0.000075
      4.61694      0.07530      1.08572        -0.000012      0.000225      0.000012
      1.02667      3.46727      5.06381         0.000012      0.000101     -0.000095
      2.15193      3.52252     16.27185         0.000172      0.000506     -0.001620
      4.97208      0.12049      6.51946         0.000589      0.000335      0.000810
      3.35335      3.45772      2.67198        -0.001027     -0.001422      0.002142
      1.54496      3.50541     10.45834        -0.000286     -0.000139      0.002044
      4.19174      3.51479      7.48841        -0.000286     -0.000260     -0.000566
      2.27440      0.08853      3.50458         0.000372     -0.000320     -0.000826
      3.07754      0.15082     14.93262         0.000050      0.000274      0.000078
      5.60568      0.13552     11.61591        -0.000161      0.000329      0.000661
      4.55355      3.52646     13.38288        -0.000308      0.000047     -0.000012
 -----------------------------------------------------------------------------------
    total drift:                                0.000411     -0.002283     -0.003081
```

Strain 6 reversed is ε₆ = −1.5%.

```
point 1
DAV:  12    -0.473297923114E+03    0.63328E-06   -0.68803E-06  1936   0.384E-02
   1 F= -.47329792E+03 E0= -.47329792E+03  d E =-.497339E-22
  in kB      -5.37071    -5.33462    -5.86179     5.29886    -2.05619    -0.23940
  largest force 81.8 meV/Å
point 2
DAV:  14    -0.473300371372E+03   -0.93423E-08   -0.22373E-07  1264   0.870E-03
   1 F= -.47330037E+03 E0= -.47330037E+03  d E =-.187765E-16
  in kB      -4.53988    -4.90256    -5.18285     4.24817    -2.44885    -0.27408
  largest force 7.7 meV/Å
point 3
DAV:  14    -0.473300592171E+03   -0.35419E-07   -0.36272E-07  1240   0.104E-02
   1 F= -.47330059E+03 E0= -.47330059E+03  d E =-.990937E-13
  in kB      -4.70515    -4.95259    -5.22470     4.28032    -2.40710    -0.17821
  largest force 7.3 meV/Å
point 4
DAV:  14    -0.473300210506E+03   -0.46828E-07   -0.49544E-07  1168   0.126E-02
   1 F= -.47330021E+03 E0= -.47330021E+03  d E =-.733082E-11
  in kB      -5.07155    -5.09902    -5.40980     4.39798    -2.30241    -0.09414
  largest force 14.3 meV/Å
point 5
DAV:  14    -0.473300624517E+03   -0.32553E-07   -0.30242E-07  1240   0.100E-02
   1 F= -.47330062E+03 E0= -.47330062E+03  d E =-.773405E-12
  in kB      -4.76220    -4.94799    -5.22697     4.37039    -2.35476    -0.15488
  largest force 3.7 meV/Å
point 6
DAV:  14    -0.473300640897E+03   -0.35965E-07   -0.52567E-07  1240   0.128E-02
   1 F= -.47330064E+03 E0= -.47330064E+03  d E =-.112395E-11
  in kB      -4.78132    -4.95554    -5.26127     4.36480    -2.33509    -0.17606
  largest force 3.9 meV/Å
point 7
DAV:  14    -0.473300434424E+03   -0.35099E-07   -0.33053E-07  1240   0.112E-02
   1 F= -.47330043E+03 E0= -.47330043E+03  d E =-.102351E-10
  in kB      -4.89213    -4.98073    -5.43254     4.32675    -2.26809    -0.23606
  largest force 5.1 meV/Å
point 8
DAV:  14    -0.473300644030E+03   -0.34954E-07   -0.33145E-07  1200   0.102E-02
   1 F= -.47330064E+03 E0= -.47330064E+03  d E =-.181860E-11
  in kB      -4.77931    -4.93696    -5.27762     4.32964    -2.34070    -0.17399
  largest force 5.1 meV/Å
point 9
DAV:  14    -0.473300650680E+03   -0.86213E-07   -0.10035E-06  1240   0.130E-02
   1 F= -.47330065E+03 E0= -.47330065E+03  d E =-.121220E-11
  in kB      -4.71900    -4.89240    -5.20613     4.32417    -2.38988    -0.15503
  largest force 7.9 meV/Å
point 10
DAV:  14    -0.473300632610E+03   -0.25415E-07   -0.26279E-07  1120   0.103E-02
   1 F= -.47330063E+03 E0= -.47330063E+03  d E =-.533691E-12
  in kB      -4.73414    -4.92627    -5.21805     4.36797    -2.33902    -0.17080
  largest force 3.6 meV/Å
point 11
DAV:  14    -0.473300632761E+03   -0.56316E-08   -0.42397E-08  1120   0.404E-03
   1 F= -.47330063E+03 E0= -.47330063E+03  d E =-.531926E-12
  in kB      -4.73489    -4.92817    -5.21868     4.36859    -2.33868    -0.17066
  largest force 3.1 meV/Å
```

The last point's cell, positions and forces are:

```
  volume of cell :      606.75
      direct lattice vectors                 reciprocal lattice vectors
     5.436283400 -0.041140400  0.001418500     0.183944084 -0.001268612 -0.017174578
     0.046665500  6.757534000  0.000649600     0.001120081  0.147975331 -0.000927543
     1.542713900  0.091849100 16.516072000    -0.000015842 -0.000005711  0.060548596

 POSITION                                       TOTAL-FORCE (eV/Angst)
 -----------------------------------------------------------------------------------
      1.65910      6.50176     13.28885        -0.000527      0.000086      0.000235
      4.69364      6.74723     16.44819        -0.000053     -0.000749     -0.000133
      6.07068      2.25631     12.13315         0.000203      0.001001     -0.000177
      5.29343      4.47689     11.37676        -0.000185     -0.000531      0.000153
      3.61947      2.29242     15.25367         0.000400      0.001238     -0.000559
      1.59662      1.42273     16.32414         0.000113     -0.000533     -0.001056
      4.43079      3.38371      1.01647         0.000233      0.000382     -0.000535
      2.69774      3.86883     12.10721         0.000764      0.000156      0.000447
      6.39957      3.45335     14.63103        -0.000313      0.000088     -0.000345
      3.89215      1.30310     12.93106        -0.000178     -0.000572     -0.000332
      4.58493      5.77006     13.40161         0.000981      0.001345      0.000480
      1.08448      6.78130      7.76314         0.000142      0.000059      0.000337
      4.03166      0.32354     10.13804         0.000971     -0.000696      0.000013
      5.39863      2.14685      6.23077        -0.000553      0.000184      0.000321
      5.34219      4.70490      6.16474         0.001324      0.000529      0.000904
      3.23161      3.39690      9.35175        -0.000317      0.000435      0.000401
      1.72932      5.63372     10.17559         0.000060     -0.000088     -0.000011
      1.50254      1.39997     10.02895         0.001826     -0.000505      0.000932
      2.50392      3.51949      6.28245        -0.000586      0.000792      0.000792
      5.84103      3.50309      8.68649        -0.000120     -0.000925      0.000612
      3.64491      1.31486      7.67391         0.000788     -0.000146      0.001053
      3.75905      5.60352      7.80983        -0.001094     -0.000019     -0.000457
      0.81900      0.12016      2.10735         0.000736      0.001177     -0.000583
      3.53565      0.02460      5.11895        -0.001472     -0.000548      0.001174
      3.62744      1.28802      2.30614         0.001183     -0.000312      0.000585
      3.44893      4.58746     15.14896         0.000238      0.000037      0.000853
      2.04298      2.20453      3.91468        -0.001364     -0.000291     -0.000939
      1.99245      4.66584      3.85064         0.000341      0.000167     -0.000543
      0.76736      0.08194      4.94534        -0.000228     -0.000387     -0.000333
      1.74977      3.39062      1.36309         0.000904      0.000249     -0.001611
      4.84574      3.35933      3.87170         0.000183     -0.000233     -0.001595
      3.70882      5.50695      2.36686        -0.000315      0.000165     -0.001063
      1.69733      5.57402     16.42797        -0.000669     -0.000189     -0.001384
      2.58602      0.12616      8.90960        -0.000484      0.000314     -0.000259
      4.61442     -0.00290      1.08136         0.000338     -0.000909      0.000301
      0.97579      3.45178      5.06206         0.000144     -0.000111      0.000001
      2.09855      3.48252     16.27535        -0.001125     -0.000590      0.000858
      4.97300      0.05222      6.52085        -0.000782      0.000329      0.000242
      3.30151      3.41016      2.67135        -0.001165     -0.001320      0.002617
      1.49456      3.49318     10.46462        -0.000622      0.001196     -0.000369
      4.14012      3.45173      7.48553         0.000340      0.000313      0.000593
      2.27497      0.04826      3.50235         0.000238     -0.000670     -0.000336
      3.06969      0.09798     14.92792        -0.000517     -0.000712     -0.000620
      5.60475      0.05327     11.61033        -0.000022     -0.000439     -0.000341
      4.50129      3.46115     13.38933         0.000238      0.001234     -0.000323
 -----------------------------------------------------------------------------------
    total drift:                               -0.002537     -0.001547      0.000313
```

### From the stresses to their changes

With a finite basis, VASP's normal stresses carry an offset, which its energies don't, and which falls as one over the volume. It can be read from any strain that changes the volume, provided that both its cells settled and stayed in the same state. Between the two signs, Simpson's rule gives the work per volume as (σ₊ + 4σ₀ + σ₋)·ε/3, and the excess of that over the rise in energy per volume, divided by the change in relative volume, is the offset.

| strain | work (MPa) | rise in energy (MPa) | change in relative volume | offset (GPa) |
| --- | --- | --- | --- | --- |
| 1 | 11.46 | 2.90 | 0.020 | 0.428 |
| 2 | 10.06 | 1.06 | 0.020 | 0.450 |
| 3 | 11.04 | 2.01 | 0.020 | 0.451 |

Their median, 0.450 GPa, times the unstrained volume over the cell's own, is taken off every normal stress from here on. The values span 0.024 GPa. That leaves the unstrained cell with a stress of 0.102 0.074 0.088 0.000 0.001 -0.002 GPa.

Strain 1. Less the offset, the relaxed stress is 1.006 0.260 0.691 0.014 0.217 0.054 GPa, and the opposite strain's -0.674 -0.109 -0.488 -0.052 -0.206 -0.075. Half their difference is 0.840 0.184 0.589 0.033 0.211 0.064 GPa. From the first points, with the atoms clamped, it is 1.858 0.523 1.261 -0.005 0.258 0.026 GPa. The atoms relaxed away from where the strain put them. Taking half the difference between the two signs, the root mean square and the largest shift of each element are, in mÅ: Sm 13.7 and 15.6; Sc 10.9 and 13.9; F 56.6 and 157.9; Mg 8.7 and 11.2; In 16.1 and 21.8.

Strain 2. Less the offset, the relaxed stress is 0.268 1.745 0.374 0.018 -0.304 0.012 GPa, and the opposite strain's -0.039 -1.721 -0.202 -0.020 0.306 -0.016. Half their difference is 0.154 1.733 0.288 0.019 -0.305 0.014 GPa. From the first points, with the atoms clamped, it is 0.529 2.205 0.625 0.013 -0.265 0.005 GPa. The atoms relaxed away from where the strain put them. Taking half the difference between the two signs, the root mean square and the largest shift of each element are, in mÅ: Sm 15.2 and 17.4; Sc 10.2 and 11.2; F 23.2 and 48.6; Mg 11.4 and 12.4; In 15.2 and 17.1.

Strain 3. Less the offset, the relaxed stress is 0.725 0.375 1.194 0.084 0.097 0.002 GPa, and the opposite strain's -0.441 -0.214 -0.931 -0.102 -0.068 -0.020. Half their difference is 0.583 0.294 1.062 0.093 0.083 0.011 GPa. From the first points, with the atoms clamped, it is 1.245 0.602 1.834 0.048 0.162 -0.018 GPa. The atoms relaxed away from where the strain put them. Taking half the difference between the two signs, the root mean square and the largest shift of each element are, in mÅ: Sm 8.4 and 11.2; Sc 5.8 and 8.9; F 37.0 and 89.1; Mg 6.4 and 6.7; In 11.9 and 14.0.

Strain 4. Less the offset, the relaxed stress is 0.158 0.092 0.230 0.522 0.008 -0.239 GPa, and the opposite strain's 0.052 0.030 -0.063 -0.525 0.006 0.244. Half their difference is 0.053 0.031 0.146 0.523 0.001 -0.242 GPa. From the first points, with the atoms clamped, it is -0.007 0.018 0.072 0.630 -0.024 -0.208 GPa. The atoms relaxed away from where the strain put them. Taking half the difference between the two signs, the root mean square and the largest shift of each element are, in mÅ: Sm 4.8 and 5.4; Sc 4.4 and 6.7; F 15.7 and 28.5; Mg 4.1 and 5.3; In 2.2 and 3.0.

Strain 5. Less the offset, the relaxed stress is 0.417 -0.377 0.206 -0.004 1.510 -0.018 GPa, and the opposite strain's -0.197 0.536 -0.036 0.001 -1.493 0.013. Half their difference is 0.307 -0.457 0.121 -0.002 1.502 -0.016 GPa. From the first points, with the atoms clamped, it is 0.387 -0.399 0.242 -0.025 1.808 -0.013 GPa. The atoms relaxed away from where the strain put them. Taking half the difference between the two signs, the root mean square and the largest shift of each element are, in mÅ: Sm 8.8 and 12.7; Sc 8.4 and 10.3; F 19.4 and 65.7; Mg 5.9 and 9.5; In 4.5 and 5.6.

Strain 6. Less the offset, the relaxed stress is 0.224 0.084 0.108 -0.243 -0.008 0.433 GPa, and the opposite strain's 0.024 0.043 0.072 0.234 0.017 -0.437. Half their difference is 0.100 0.020 0.018 -0.239 -0.013 0.435 GPa. From the first points, with the atoms clamped, it is 0.039 0.009 -0.025 -0.208 -0.014 0.529 GPa. The atoms relaxed away from where the strain put them. Taking half the difference between the two signs, the root mean square and the largest shift of each element are, in mÅ: Sm 3.9 and 5.1; Sc 3.3 and 4.5; F 10.9 and 23.1; Mg 3.8 and 5.1; In 4.2 and 6.2.

### Checks

The energies give a second estimate of each strain's stiffness, ε·Cε/|ε|², which owes nothing to the stresses. It can be much noisier, since the number of plane waves changes in steps with the cell, and so is only a check against gross errors. The sag is the work done on a cell, by the trapezoid rule, less its rise in energy, as a mean over the two signs. It is near zero if the response is linear, and large if the atoms or electrons fell into another state.

| strain | stiffness from the stresses (GPa) | from the energies (GPa) | mean sag (meV/atom) | largest shift of an atom (mÅ) | largest stress that the fit misses (GPa) |
| --- | --- | --- | --- | --- | --- |
| 1 | 84.0 | 88.4 | -0.019 | 202.1 | 0.015 |
| 2 | 173.3 | 175.4 | -0.009 | 57.8 | 0.015 |
| 3 | 106.2 | 108.3 | -0.009 | 97.0 | 0.003 |
| 4 | 34.9 | 34.7 | 0.002 | 46.8 | 0.002 |
| 5 | 100.1 | 101.2 | -0.010 | 71.1 | 0.003 |
| 6 | 29.0 | 28.8 | 0.002 | 43.4 | 0.002 |

To test the k-mesh, strain 1's relaxed cells were calculated again on a 5×4×2 mesh, without relaxing further. Less the offset, the stress came out, in GPa, as:

```
strain 1          1.0085 0.2615 0.6921 0.0144 0.2165 0.0542
strain 1 reversed -0.6724 -0.1058 -0.4864 -0.0513 -0.2052 -0.0750
```

Divided by the strain's smallest component, 1%, the change in half their difference moves a constant by at most 0.07 GPa.

To test the strain's size, strain 6 was repeated at half of it.

For ε₆ = 0.75%, the points were:

```
point 1
DAV:  12    -0.473309655719E+03    0.26435E-06   -0.42876E-06  1768   0.360E-02
   1 F= -.47330966E+03 E0= -.47330966E+03  d E =-.405356E-33
  in kB      -6.06012    -5.60031    -5.59271    -2.62795     1.04966     0.03585
  largest force 41.6 meV/Å
point 2
DAV:  14    -0.473310323233E+03   -0.41269E-07   -0.38504E-07  1360   0.968E-03
   1 F= -.47331032E+03 E0= -.47331032E+03  d E =-.689078E-49
  in kB      -6.28104    -5.38956    -5.60589    -2.06792     1.27629     0.05861
  largest force 5.4 meV/Å
point 3
DAV:  14    -0.473310410234E+03   -0.34430E-07   -0.38854E-07  1240   0.104E-02
   1 F= -.47331041E+03 E0= -.47331041E+03  d E =-.649511E-31
  in kB      -6.24427    -5.31116    -5.55594    -2.09166     1.26088     0.04322
  largest force 4.0 meV/Å
point 4
DAV:  17    -0.473284521927E+03   -0.54782E-06   -0.25245E-06  1736   0.296E-02
   1 F= -.47328452E+03 E0= -.47328452E+03  d E =-.135580E-12
  in kB      -7.19285    -4.48687    -6.27488    -2.66088     1.03302    -0.61036
  largest force 57.3 meV/Å
point 5
DAV:  14    -0.473310258384E+03   -0.41517E-07   -0.43483E-07  1240   0.108E-02
   1 F= -.47331026E+03 E0= -.47331026E+03  d E =-.357260E-15
  in kB      -6.19381    -5.18910    -5.47083    -2.16754     1.21900     0.05712
  largest force 4.7 meV/Å
point 6
DAV:  14    -0.473310397708E+03   -0.92710E-07   -0.14947E-06  1280   0.200E-02
   1 F= -.47331040E+03 E0= -.47331040E+03  d E =-.370066E-15
  in kB      -6.17995    -5.23938    -5.49355    -2.14447     1.23821     0.04590
  largest force 7.8 meV/Å
point 7
DAV:  14    -0.473310309265E+03   -0.10159E-06   -0.99965E-07  1256   0.188E-02
   1 F= -.47331031E+03 E0= -.47331031E+03  d E =-.251317E-14
  in kB      -6.17516    -5.20809    -5.46285    -2.20571     1.20835     0.05030
  largest force 8.3 meV/Å
point 8
DAV:  14    -0.473310333405E+03   -0.31856E-06   -0.19864E-06  1240   0.218E-02
   1 F= -.47331033E+03 E0= -.47331033E+03  d E =-.523519E-14
  in kB      -6.25190    -5.22067    -5.54240    -2.18897     1.20538     0.06480
  largest force 23.0 meV/Å
point 9
DAV:  14    -0.473310332353E+03   -0.36384E-06   -0.17421E-06  1240   0.208E-02
   1 F= -.47331033E+03 E0= -.47331033E+03  d E =-.549508E-14
  in kB      -6.32661    -5.21228    -5.61961    -2.12427     1.23654     0.05673
  largest force 18.6 meV/Å
point 10
DAV:  14    -0.473310191310E+03   -0.59532E-07   -0.93368E-07  1360   0.171E-02
   1 F= -.47331019E+03 E0= -.47331019E+03  d E =-.229795E-14
  in kB      -5.98647    -5.16320    -5.29942    -2.21703     1.18078     0.08050
  largest force 18.6 meV/Å
point 11
DAV:  14    -0.473310366714E+03   -0.18252E-05   -0.17971E-06  1360   0.235E-02
   1 F= -.47331037E+03 E0= -.47331037E+03  d E =-.394143E-14
  in kB      -6.21492    -5.21419    -5.51368    -2.16581     1.22248     0.05311
  largest force 8.3 meV/Å
point 12
DAV:  14    -0.473310336124E+03   -0.11644E-06   -0.15730E-06  1240   0.206E-02
   1 F= -.47331034E+03 E0= -.47331034E+03  d E =-.382384E-14
  in kB      -6.28639    -5.35359    -5.55181    -2.16833     1.24882     0.02656
  largest force 21.4 meV/Å
point 13
DAV:  14    -0.473310396051E+03    0.31272E-07   -0.85439E-07  1248   0.172E-02
   1 F= -.47331040E+03 E0= -.47331040E+03  d E =-.303499E-14
  in kB      -6.16462    -5.25363    -5.45941    -2.14823     1.22420     0.06298
  largest force 8.7 meV/Å
point 14
DAV:  14    -0.473310211204E+03   -0.49396E-07   -0.52521E-07  1240   0.134E-02
   1 F= -.47331021E+03 E0= -.47331021E+03  d E =-.152964E-14
  in kB      -6.02246    -5.21532    -5.36895    -2.12667     1.18319     0.11315
  largest force 8.2 meV/Å
point 15
DAV:  14    -0.473310391226E+03   -0.48116E-07   -0.48687E-07  1120   0.115E-02
   1 F= -.47331039E+03 E0= -.47331039E+03  d E =-.197887E-14
  in kB      -6.16014    -5.28333    -5.47704    -2.14896     1.21431     0.07348
  largest force 6.6 meV/Å
point 16
DAV:  14    -0.473310396052E+03   -0.17554E-06   -0.14204E-06  1168   0.181E-02
   1 F= -.47331040E+03 E0= -.47331040E+03  d E =-.211848E-14
  in kB      -6.18215    -5.27436    -5.49570    -2.14829     1.22358     0.07076
  largest force 20.0 meV/Å
point 17
DAV:  14    -0.473310385523E+03    0.45839E-08   -0.12272E-06  1240   0.196E-02
   1 F= -.47331039E+03 E0= -.47331039E+03  d E =-.205486E-14
  in kB      -6.18688    -5.28734    -5.50162    -2.14167     1.20984     0.06623
  largest force 10.2 meV/Å
point 18
DAV:  14    -0.473310287511E+03   -0.16458E-07   -0.27094E-07  1192   0.925E-03
   1 F= -.47331029E+03 E0= -.47331029E+03  d E =-.273886E-14
  in kB      -6.11597    -5.24734    -5.45073    -2.15861     1.24277     0.07901
  largest force 13.7 meV/Å
point 19
DAV:  14    -0.473310409715E+03    0.95388E-08   -0.16561E-06  1320   0.226E-02
   1 F= -.47331041E+03 E0= -.47331041E+03  d E =-.111673E-14
  in kB      -6.19424    -5.25731    -5.50343    -2.09358     1.26089     0.04229
  largest force 9.2 meV/Å
point 20
DAV:  14    -0.473310410359E+03   -0.24847E-07   -0.27584E-07  1216   0.820E-03
   1 F= -.47331041E+03 E0= -.47331041E+03  d E =-.814305E-15
  in kB      -6.25297    -5.31912    -5.56434    -2.09192     1.26086     0.04302
  largest force 3.7 meV/Å
```

For ε₆ = −0.75%, the points were:

```
point 1
DAV:  12    -0.473309296681E+03    0.50069E-06   -0.73930E-06  1936   0.394E-02
   1 F= -.47330930E+03 E0= -.47330930E+03  d E =-.651674E-48
  in kB      -5.76118    -5.61208    -5.93944     2.66278    -1.02629    -0.10312
  largest force 41.4 meV/Å
point 2
DAV:  14    -0.473309935283E+03   -0.45446E-07   -0.46356E-07  1240   0.101E-02
   1 F= -.47330994E+03 E0= -.47330994E+03  d E =-.379970E-14
  in kB      -5.09858    -5.11033    -5.32615     2.15714    -1.20109    -0.10996
  largest force 5.5 meV/Å
point 3
DAV:  14    -0.473309912380E+03   -0.31054E-07   -0.30512E-07  1240   0.949E-03
   1 F= -.47330991E+03 E0= -.47330991E+03  d E =-.694792E-14
  in kB      -5.13991    -5.16999    -5.37455     2.18951    -1.18308    -0.08114
  largest force 5.5 meV/Å
point 4
DAV:  14    -0.473309964803E+03   -0.26201E-07   -0.24754E-07  1216   0.986E-03
   1 F= -.47330996E+03 E0= -.47330996E+03  d E =-.173250E-13
  in kB      -5.18490    -5.16129    -5.37865     2.23516    -1.15889    -0.07303
  largest force 5.9 meV/Å
point 5
DAV:  14    -0.473309957374E+03   -0.57549E-06   -0.10804E-06  1272   0.159E-02
   1 F= -.47330996E+03 E0= -.47330996E+03  d E =-.600190E-14
  in kB      -5.10595    -5.09387    -5.31092     2.25982    -1.16892    -0.08422
  largest force 5.5 meV/Å
point 6
DAV:  14    -0.473309965189E+03   -0.11455E-06   -0.12250E-06  1192   0.202E-02
   1 F= -.47330997E+03 E0= -.47330997E+03  d E =-.777502E-14
  in kB      -5.13224    -5.12166    -5.35016     2.20318    -1.17827    -0.08999
  largest force 12.7 meV/Å
point 7
DAV:  14    -0.473309972119E+03    0.17295E-06   -0.19329E-06  1240   0.340E-02
   1 F= -.47330997E+03 E0= -.47330997E+03  d E =-.114873E-13
  in kB      -5.01910    -5.09183    -5.24622     2.16620    -1.18710    -0.09180
  largest force 10.9 meV/Å
point 8
DAV:  14    -0.473309892594E+03    0.15271E-06   -0.14565E-06  1296   0.191E-02
   1 F= -.47330989E+03 E0= -.47330989E+03  d E =-.570695E-14
  in kB      -5.08654    -5.01925    -5.26069     2.26513    -1.19047    -0.07040
  largest force 6.7 meV/Å
point 9
DAV:  14    -0.473309855607E+03   -0.14002E-06   -0.11996E-06  1224   0.191E-02
   1 F= -.47330986E+03 E0= -.47330986E+03  d E =-.421631E-14
  in kB      -5.12397    -5.08090    -5.27423     2.22803    -1.21556    -0.03141
  largest force 20.6 meV/Å
point 10
DAV:  14    -0.473309892100E+03   -0.58448E-07   -0.79207E-07  1240   0.173E-02
   1 F= -.47330989E+03 E0= -.47330989E+03  d E =-.311104E-14
  in kB      -5.05816    -5.06509    -5.26438     2.18119    -1.21730    -0.04470
  largest force 14.6 meV/Å
point 11
DAV:  21    -0.473295774223E+03   -0.36780E-07   -0.16047E-06  1360   0.234E-02
   1 F= -.47329577E+03 E0= -.47329577E+03  d E =-.283499E-17
  in kB      -4.28425    -4.86587    -5.35200     1.44636    -1.25298    -0.39929
  largest force 73.0 meV/Å
point 12
DAV:  14    -0.473309458620E+03   -0.28784E-07   -0.39004E-07  1240   0.124E-02
   1 F= -.47330946E+03 E0= -.47330946E+03  d E =-.252635E-14
  in kB      -4.97187    -5.02265    -5.32592     2.18812    -1.16260    -0.14774
  largest force 15.6 meV/Å
point 13
DAV:  14    -0.473309930569E+03   -0.60572E-07   -0.61048E-07  1240   0.130E-02
   1 F= -.47330993E+03 E0= -.47330993E+03  d E =-.569030E-14
  in kB      -5.03392    -5.05591    -5.27812     2.18602    -1.20554    -0.07413
  largest force 7.5 meV/Å
point 14
DAV:  14    -0.473309845476E+03   -0.22075E-07   -0.12798E-06  1344   0.182E-02
   1 F= -.47330985E+03 E0= -.47330985E+03  d E =-.134266E-13
  in kB      -5.04059    -5.04697    -5.28869     2.19796    -1.17071    -0.11838
  largest force 11.5 meV/Å
point 15
DAV:  14    -0.473309938383E+03   -0.54919E-07   -0.56580E-07  1120   0.124E-02
   1 F= -.47330994E+03 E0= -.47330994E+03  d E =-.930914E-14
  in kB      -5.05423    -5.06756    -5.28627     2.18123    -1.20222    -0.09120
  largest force 6.9 meV/Å
point 16
DAV:  14    -0.473309805838E+03   -0.59306E-07   -0.59081E-07  1240   0.110E-02
   1 F= -.47330981E+03 E0= -.47330981E+03  d E =-.145170E-14
  in kB      -5.02651    -4.99779    -5.23629     2.20736    -1.20628    -0.05824
  largest force 6.0 meV/Å
point 17
DAV:  14    -0.473309806086E+03   -0.12093E-07   -0.77633E-08  1192   0.504E-03
   1 F= -.47330981E+03 E0= -.47330981E+03  d E =-.158646E-14
  in kB      -5.03240    -5.00427    -5.24226     2.20735    -1.20659    -0.05851
  largest force 6.9 meV/Å
```

Less the offset, the relaxed stress is 0.176 0.082 0.107 -0.126 -0.004 0.209 GPa, and the opposite strain's 0.054 0.051 0.075 0.121 0.006 -0.221. Half their difference is 0.061 0.016 0.016 -0.123 -0.005 0.215 GPa. Doubled, that is 0.122 0.031 0.032 -0.247 -0.010 0.430 GPa, against the whole strain's 0.100 0.020 0.018 -0.239 -0.013 0.435. The difference has a part of 0.0159 GPa that is common to the three normal stresses, and at most 0.0082 GPa besides. The first is read as noise in the pressure, which any strain would have, and over a normal strain of 1% it is 1.59 GPa in a constant. The second holds noise as well as any curvature, and over the whole strain's smallest component, 1.5%, it is 0.55 GPa.

### The tensor

A least-squares fit of a tensor with the crystal's symmetry to all these stresses has 15 to spare. It leaves at most 1.52 GPa unexplained in a constant, and a standard deviation of 0.61 GPa. With the atoms relaxed it is, in GPa:

```
    84.0     16.9     58.6      3.5     20.7      6.6
    16.9    173.3     29.1      2.0    -30.5      1.3
    58.6     29.1    106.2      9.6      8.1      1.2
     3.5      2.0      9.6     34.9      0.0    -16.0
    20.7    -30.5      8.1      0.0    100.1     -0.9
     6.6      1.3      1.2    -16.0     -0.9     29.0
```

With the atoms clamped it is:

```
   185.8     52.6    125.3     -0.5     25.8      2.6
    52.6    220.5     61.4      1.2    -26.6      0.6
   125.3     61.4    183.4      4.8     16.2     -1.7
    -0.5      1.2      4.8     42.0     -1.6    -13.8
    25.8    -26.6     16.2     -1.6    120.5     -0.9
     2.6      0.6     -1.7    -13.8     -0.9     35.3
```

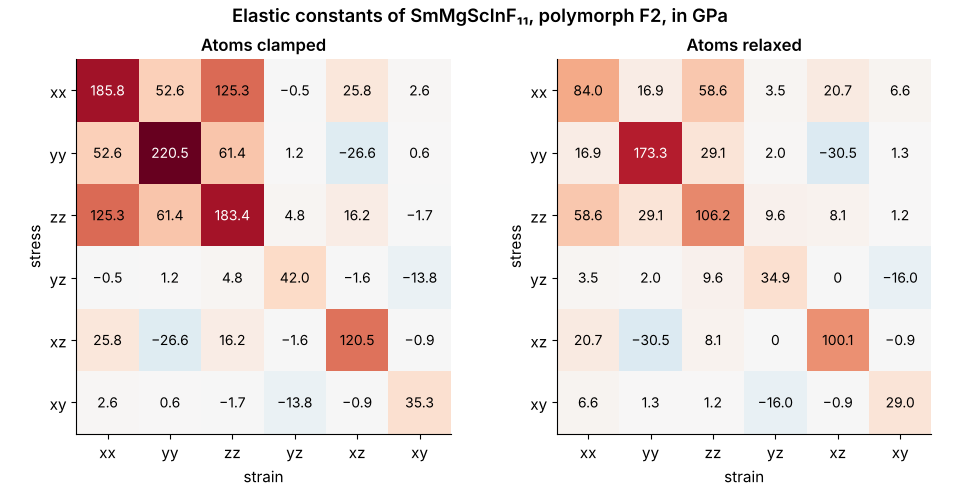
The elastic constants of polymorph F2 in GPa, with the atoms carried along by the strain (left) and after they relax (right). The atoms' own relaxation lowers the six diagonal constants by 17 to 55%.

The error bar of a constant is taken as the root of the summed squares of the fit's scatter, the change with the mesh and the change with the size of the strain, which is √(0.61² + 0.07² + 0.55²) = 0.82 GPa. A constant with an index of 1, 2 or 3 also has the noise in the pressure, which makes √(0.82² + 1.59²) = 1.79 GPa. It covers those alone, as far as the runs here test them. It leaves out the cutoff, the Fourier grids, the limit on forces, the stress left in the unstrained cell, the functional's error and the effect of temperature.

A crystal is mechanically stable if every strain costs energy, which needs all six eigenvalues to be positive in Kelvin's form, where each shear's row and column is multiplied by √2. They are 28.7, 33.9, 96.2, 106.6, 192.9 and 233.2 GPa. It is mechanically stable, since the tensor's least eigenvalue is 28.7 GPa, for a strain in the proportions ε₁ = −0.37, ε₃ = 0.15, ε₄ = 0.77, ε₅ = 0.09, ε₆ = 1. This tests uniform strains only. The atoms relax within each strained cell's own size and symmetry, so an unstable vibration need not show.

A strain moves atoms by up to 0.20 Å, so the softer constants may depend on the strain's size.

### A polycrystal's moduli

The compliance is the tensor's inverse. In 1/TPa it is:

```
   21.10    -0.83   -10.94    -1.45    -3.77    -5.24
   -0.83     6.50    -1.52     0.18     2.27     0.12
  -10.94    -1.52    16.12    -3.18     0.49     0.17
   -1.45     0.18    -3.18    40.06     0.84    22.60
   -3.77     2.27     0.49     0.84    11.43     1.57
   -5.24     0.12     0.17    22.60     1.57    48.21
```

Voigt's bound gives every grain the same strain. With A = C₁₁ + C₂₂ + C₃₃ = 363.5, B = C₁₂ + C₁₃ + C₂₃ = 104.7 and D = C₄₄ + C₅₅ + C₆₆ = 164.0 GPa, the bulk modulus is (A + 2B)/9 = 63.6 GPa and the shear modulus (A − B + 3D)/15 = 50.1 GPa. Reuss's bound gives every grain the same stress. The same sums of the compliance are A′ = 43.72, B′ = -13.29 and D′ = 99.70 per TPa, so the bulk modulus is 1/(A′ + 2B′) = 58.3 GPa and the shear modulus 15/(4A′ − 4B′ + 3D′) = 28.5 GPa.

Hill's means of the two bounds are K = 61.0 GPa and G = 39.3 GPa. Young's modulus is then 9KG/(3K + G) = 97.0 GPa, and Poisson's ratio (3K − 2G)/(6K + 2G) = 0.235. The universal index of anisotropy comes from the ratios of the bounds, as 5 × 50.053/28.456 + 63.647/58.309 − 6 = 3.89, where an isotropic solid has 0. The bounds are so far apart that the means are only a rough guide.

Pugh's ratio K/G is 1.55. The larger it is, the more easily the crystal shears for its resistance to compression.

### How it depends on direction

Written with four indices, C_ijkl is the entry of Voigt's matrix, and S_ijkl is that of the compliance above, halved for each of its two pairs of indices that is a shear. Along a unit vector n, Young's modulus is 1/(S_ijkl n_i n_j n_k n_l), and the linear compressibility, by which a pressure shortens that direction, is S_ijkk n_i n_j. The shear modulus and Poisson's ratio also depend on a second direction at right angles, so the table has their ranges. The squares of the three sound speeds are the eigenvalues of C_ijkl n_j n_l over the density. The directions are those of the conventional cell.

| direction | Young's modulus (GPa) | linear compressibility (1/TPa) | shear modulus (GPa) | Poisson's ratio | sound speeds (km/s) |
| --- | --- | --- | --- | --- | --- |
| [1 0 0] | 47.4 | 9.34 | 20.7 to 87.9 | 0.04 to 0.52 | 2.51, 3.98, 5.06 |
| [0 1 0] | 153.5 | 4.09 | 15.0 to 47.4 | 0.00 to 0.37 | 1.88, 3.29, 6.23 |
| [0 0 1] | 63.3 | 3.58 | 22.5 to 87.2 | 0.08 to 0.69 | 2.61, 4.33, 5.39 |
| [1 1 0] | 67.0 | 3.81 | 33.1 to 36.9 | 0.16 to 0.58 | 3.11, 3.66, 5.45 |
| [1 −1 0] | 54.1 | 8.56 | 30.2 to 36.0 | 0.06 to 0.48 | 2.94, 3.43, 5.38 |
| [1 0 1] | 94.3 | 4.12 | 17.4 to 31.6 | 0.05 to 0.56 | 2.18, 3.21, 6.34 |
| [1 0 −1] | 72.2 | 4.16 | 32.7 to 41.2 | 0.14 to 0.56 | 3.00, 3.96, 5.28 |
| [0 1 1] | 66.3 | 1.95 | 23.5 to 83.2 | 0.05 to 0.82 | 2.72, 4.62, 5.24 |
| [0 1 −1] | 53.6 | 5.37 | 27.9 to 86.9 | 0.11 to 0.60 | 2.99, 4.39, 4.94 |
| [1 1 1] | 77.0 | 2.16 | 19.5 to 46.9 | 0.03 to 0.81 | 2.39, 3.79, 6.06 |
| [1 1 −1] | 65.4 | 5.27 | 37.0 to 41.8 | 0.17 to 0.49 | 3.27, 3.65, 5.22 |
| [1 −1 1] | 63.4 | 6.11 | 20.5 to 44.4 | 0.04 to 0.58 | 2.59, 3.43, 5.88 |
| [1 −1 −1] | 84.5 | 3.04 | 31.5 to 33.0 | 0.14 to 0.61 | 3.04, 3.78, 5.51 |

Over all directions, given as Cartesian unit vectors, Young's modulus runs from 40.6 GPa along (0.89, -0.45, 0.04) to 202.7 GPa along (0.70, 0.05, 0.71), and the linear compressibility runs from 1.14 per TPa along (0.25, 0.70, 0.67) to 10.35 per TPa along (0.92, -0.39, 0.06). The shear modulus runs from 14.5 to 90.7 GPa, and Poisson's ratio from -0.26 to 0.84. For some directions of pull it widens sideways, with a negative Poisson's ratio.

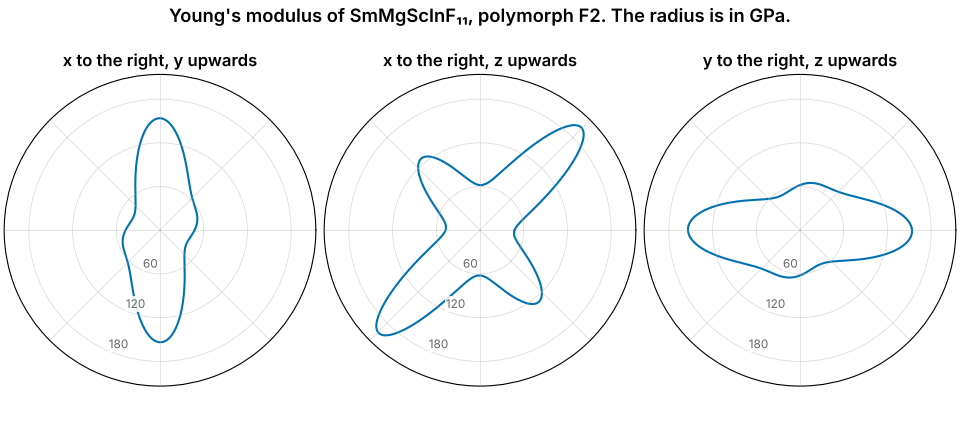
Young's modulus of polymorph F2 along each direction in the three Cartesian planes. An isotropic solid would give three equal circles. Over all directions, in these planes or not, it runs from 40.6 to 202.7 GPa.

### Sound and the Debye temperature

With the standard atomic masses, the cell's 1630.26 u in 606.78 Å³ make a density ρ of 4.461 g/cm³. In a polycrystal the longitudinal speed is √((K + 4G/3)/ρ) = 5.040 km/s and the transverse √(G/ρ) = 2.966 km/s. With these as v_l and v_t, Debye's mean speed is v = [(2/v_t³ + 1/v_l³)/3]^(−1/3) = 3.287 km/s. Averaging the single crystal's own 1/v³ over directions gives 3.073 km/s instead. With 45 atoms in the cell, Debye's wave number is k_D = (6π² N/V)^(1/3) = 1.6376 per Å, and the Debye temperature is ħ k_D v/k_B = 411 K. It governs the lattice's heat capacity at low temperatures, and ignores the optical branches.

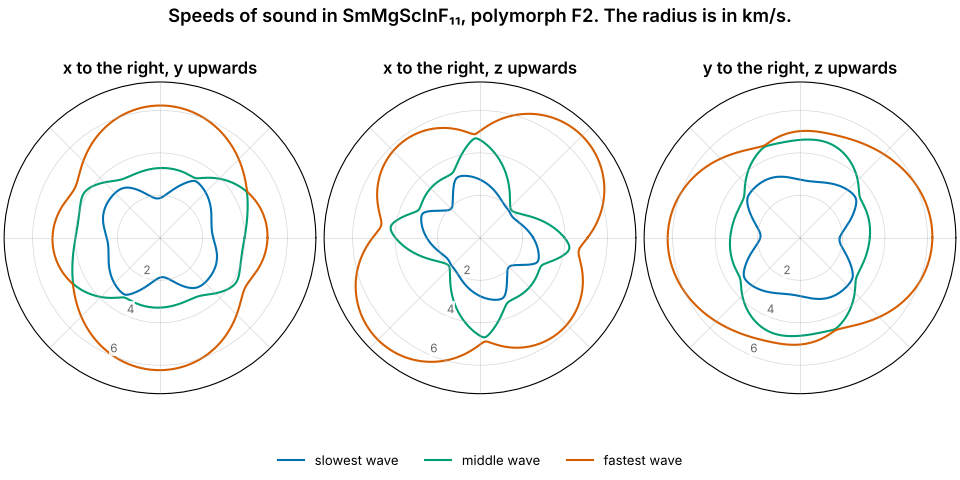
The phase speeds of the three sound waves of polymorph F2 along each direction in the three Cartesian planes. In these planes the slowest falls to 1.82 km/s, and the fastest reaches 6.80 km/s.

For error bars, the working above was repeated on 1,000 tensors. In each, every independent constant was shifted by a Gaussian draw with a standard deviation of 0.82 GPa. The noise in the pressure, 1.59 GPa, was drawn once for all the constants whose indices are both at most 3, and separately for each that has one such index. Half the range that holds the middle 68% of the results gives K = 61.0 ± 1.7 GPa, G = 39.3 ± 0.5 GPa, a Young's modulus of 97.0 ± 1.3 GPa, a Poisson's ratio of 0.235 ± 0.007, a longitudinal speed of 5.04 ± 0.04 km/s, a transverse speed of 2.97 ± 0.02 km/s and a Debye temperature of 411 ± 3 K. These leave out the uncertainty of Hill's mean itself, which the bounds put within ±2.7 GPa for K and ±10.8 GPa for G.

### Films

A film that is held to a substrate has an equal strain e in its plane and no stress on its faces. Its energy per volume is M e², where M is the plane's biaxial modulus, and its strain along the normal is proportional to e. The tensor gives these for the low-index planes:

| plane | biaxial modulus (GPa) | normal strain over e | energy at a misfit of 2% (meV/atom) |
| --- | --- | --- | --- |
| (1 0 0) | 123.2 | -1.04 | 4.1 |
| (0 1 0) | 142.1 | -0.25 | 4.8 |
| (0 0 1) | 107.9 | -0.85 | 3.6 |
| (1 1 0) | 105.8 | -0.86 | 3.6 |
| (1 0 1) | 142.0 | -0.85 | 4.8 |
| (1 0 −1) | 133.3 | -0.92 | 4.5 |
| (1 −1 0) | 107.1 | -1.09 | 3.6 |
| (0 1 1) | 95.0 | -0.65 | 3.2 |
| (0 1 −1) | 133.3 | -0.58 | 4.5 |
| (1 1 1) | 94.9 | -0.88 | 3.2 |
| (1 1 −1) | 127.6 | -0.70 | 4.3 |
| (1 −1 1) | 108.2 | -1.05 | 3.6 |
| (1 −1 −1) | 122.5 | -0.93 | 4.1 |

### How far to trust it

These are the constants of a perfect crystal at 0 K without vibrations. Warming usually softens a crystal, and pores soften a polycrystal much more. No error bar here covers the functional's own error. The cell has no centre of inversion, so a strain may polarise it. These constants are at zero electric field, and the sound speeds leave out the stiffening that such a polarisation would bring.

## Ideal strength of SmMgScInF11, polymorph F2

The ideal strength is the highest stress that a perfect crystal bears before it gives way. A real one fails at its flaws far sooner, but the ideal strength sets the limit, and shows which bonds go first and whether shear or tension is the easier way to fail.

The runs' final points are from VASP's build patched-r9.

This polymorph has several orderings, and the values are for one of them: F2-67, 45 atoms in P1, standing for 94% of the weight at 300 K.

The settings and the unstrained structure are those of the elastic constants: VASP with plane waves up to 600 eV and r²SCAN+rVV10, in a cell of 45 atoms with a 3×3×1 k-mesh. There is no spin polarisation or spin–orbit coupling. The 4f electrons of Sm are frozen in the core, as in the trivalent ion, so any moment of theirs, its coupling to strain and any change of valence are left out. A load is applied in steps, each to the last one's relaxed cell. One strain is imposed, and the other five and the atoms relax until those stresses match the unstrained cell's, to forces under 10 meV/Å, or 20 after eight points. A relaxation starts from a guess in the open learned potential PET-OMat, where that stays near the start. That guess could break a bond too soon, so where the stress falls by over 3% straight after its highest, the step is done again without it. A load ends once its stress has fallen by about 2% from its highest, or after twelve steps, or at a step that doesn't settle. So only the first peak is found, which may be a slip or a change of structure rather than a fracture. The first pull is across the most widely spaced planes. The shear slides the most widely spaced planes along their shortest repeat, in one sense only. The cell keeps whatever symmetry the load leaves it, so a weaker way of failing that breaks that symmetry, or needs a larger cell, would be missed. The numbers of k-points and of points in the Fourier grids stay as they were, so along a stretch the k-mesh gets finer and the grids coarser.

For each point the listings have VASP's last cycle, its energy in eV and its stress, and then the largest force. The stress is in kbar, in the order xx, yy, zz, xy, yz, zx, and is positive in compression. In the tables it is multiplied by −0.1 and resolved on the load. It is the true stress, and the strain is the engineering one. Normal stresses first have the finite basis's offset taken off, which is 0.450 GPa, with tension positive, times the unstrained volume over the cell's own. The unstrained cell keeps a stress of 0.102 0.074 0.088 0.000 0.001 -0.002 GPa, with tension positive and in the order xx, yy, zz, yz, xz, xy. Indices are the conventional cell's, and Cartesian directions refer to the frame that has x along a and y in the plane of a and b. The unstrained cell's last point was:

```
DAV:  14    -0.473313300162E+03   -0.37180E-08   -0.38164E-08  1350   0.312E-03
   1 F= -.47331330E+03 E0= -.47331330E+03  d E =-.114376E-36
  in kB      -5.51481    -5.23354    -5.37170     0.01987     0.00460    -0.01078
```

Gaps are followed on the k-mesh alone, whose points are in the calculated cell's reciprocal vectors, so the true one may be smaller.

The levels, in eV, are:

```
on the mesh  k = 0.3333 0.0000 0.0000  highest filled -1.3887  lowest empty 5.2916
on the mesh  k = 0.0000 0.0000 0.0000  highest filled -1.3912  lowest empty 4.5905
```

The gap is 4.5905 − (-1.3887) = 5.9792 eV.

### The pull across (0 0 1)

In Cartesian axes the pull is along (0.00, 0.00, 1.00). Each step adds a strain of 4% to the last cell.

Step 1:

```
point 1
DAV:  12    -0.473109139863E+03    0.10630E-05   -0.42296E-06  1824   0.375E-02
   1 F= -.47310914E+03 E0= -.47310914E+03  d E =-.304262E-16
  in kB      -5.29463    -6.24682   -30.19355    -0.00933    -0.03083    -0.18566
  largest force 66.2 meV/Å
point 2
DAV:  17    -0.473124668576E+03   -0.87870E-06   -0.10507E-05  2368   0.494E-02
   1 F= -.47312467E+03 E0= -.47312467E+03  d E =-.152898E-36
  in kB      -5.37818    -5.16257   -30.97319    -0.11971    -0.02228    -0.26803
  largest force 70.2 meV/Å
point 3
DAV:  19    -0.473114919796E+03   -0.13720E-05   -0.15504E-06  1576   0.185E-02
   1 F= -.47311492E+03 E0= -.47311492E+03  d E =-.726936E-23
  in kB      -7.63571    -6.04958   -33.68377    -0.18691    -0.06055    -0.58636
  largest force 185.1 meV/Å
point 4
DAV:  16    -0.473102413985E+03   -0.16816E-05   -0.76055E-06  2216   0.397E-02
   1 F= -.47310241E+03 E0= -.47310241E+03  d E =-.310597E-29
  in kB      -6.96386    -4.88527   -33.43388    -0.02770    -0.14548    -0.14417
  largest force 244.8 meV/Å
point 5
DAV:  14    -0.473103499612E+03    0.84584E-06   -0.10536E-05  2272   0.471E-02
   1 F= -.47310350E+03 E0= -.47310350E+03  d E =-.753094E-32
  in kB      -5.27741    -4.31604   -31.72343     0.03051     0.00306     0.30286
  largest force 101.5 meV/Å
point 6
DAV:  14    -0.473107073648E+03    0.20331E-05   -0.13469E-05  2568   0.522E-02
   1 F= -.47310707E+03 E0= -.47310707E+03  d E =-.698834E-27
  in kB      -2.29167    -2.75594   -28.29508    -0.03343     0.28559     0.35566
  largest force 158.0 meV/Å
point 7
DAV:  17    -0.473089960400E+03    0.43589E-06   -0.94420E-06  2256   0.302E-02
   1 F= -.47308996E+03 E0= -.47308996E+03  d E =-.242633E-32
  in kB      -5.40020    -5.48036   -31.08627     0.06001     0.38881    -0.53915
  largest force 209.8 meV/Å
point 8
DAV:  16    -0.473113767143E+03   -0.20844E-05   -0.14834E-06  1616   0.231E-02
   1 F= -.47311377E+03 E0= -.47311377E+03  d E =-.145014E-25
  in kB      -6.06667    -6.05156   -31.95604     0.11036     0.19134     0.05655
  largest force 51.0 meV/Å
point 9
DAV:  15    -0.473118075363E+03   -0.22410E-06   -0.16938E-05  2560   0.349E-02
   1 F= -.47311808E+03 E0= -.47311808E+03  d E =-.569335E-22
  in kB      -6.75142    -6.89178   -32.69667     0.13786     0.00697    -0.22595
  largest force 69.5 meV/Å
point 10
DAV:  19    -0.473123724825E+03   -0.12205E-05   -0.89611E-06  2224   0.392E-02
   1 F= -.47312372E+03 E0= -.47312372E+03  d E =-.189572E-17
  in kB      -5.33778    -5.55400   -31.33749     0.00020    -0.10599    -0.03209
  largest force 62.9 meV/Å
point 11
DAV:  17    -0.473117589362E+03   -0.17216E-05   -0.74083E-06  2240   0.298E-02
   1 F= -.47311759E+03 E0= -.47311759E+03  d E =-.281042E-53
  in kB      -5.24842    -3.64546   -30.74601    -0.13931    -0.10554    -0.04469
  largest force 135.7 meV/Å
point 12
DAV:  14    -0.473125715007E+03   -0.14305E-07   -0.32296E-07  1216   0.926E-03
   1 F= -.47312572E+03 E0= -.47312572E+03  d E =-.359524E-17
  in kB      -4.98682    -4.59073   -30.81758    -0.02879     0.01640     0.19034
  largest force 26.5 meV/Å
point 13
DAV:  12    -0.473125988478E+03   -0.37834E-06   -0.18947E-06  1488   0.259E-02
   1 F= -.47312599E+03 E0= -.47312599E+03  d E =-.605585E-17
  in kB      -4.99233    -4.66326   -30.83795    -0.01023     0.02581     0.08431
  largest force 24.1 meV/Å
point 14
DAV:  19    -0.473116467851E+03    0.64101E-07   -0.24264E-06  1504   0.269E-02
   1 F= -.47311647E+03 E0= -.47311647E+03  d E =-.530768E-15
  in kB      -6.57632    -6.12421   -32.40798     0.09454     0.04661    -0.49686
  largest force 47.6 meV/Å
point 15
DAV:  14    -0.473126100579E+03   -0.25066E-07   -0.26956E-07  1240   0.935E-03
   1 F= -.47312610E+03 E0= -.47312610E+03  d E =-.933203E-17
  in kB      -5.29704    -5.22258   -31.11795     0.01681    -0.00287     0.03210
  largest force 18.6 meV/Å
```

The last point's cell, positions and forces are:

```
  volume of cell :      609.40
      direct lattice vectors                 reciprocal lattice vectors
     5.268895307  0.007152405  0.006383839     0.189817329 -0.002948952 -0.016689332
     0.103495351  6.733869164 -0.012741421    -0.000200872  0.148504997 -0.000594195
     1.511433383  0.070776221 17.177891489    -0.000070691  0.000111247  0.058220124

 POSITION                                       TOTAL-FORCE (eV/Angst)
 -----------------------------------------------------------------------------------
      1.41605      6.62368     14.03918        -0.002149     -0.006919     -0.002923
      4.58589      6.78834     17.13300        -0.001077      0.002353      0.004129
      5.91995      2.25661     12.58887        -0.000451     -0.000123      0.000690
      5.19503      4.47718     11.85341        -0.003964     -0.001953      0.001077
      3.56540      2.26139     15.78815         0.002160      0.000951      0.001326
      1.62049      1.39752     17.01998        -0.001744      0.001621     -0.001525
      4.36044      3.41085      1.06357         0.006010      0.001688      0.006202
      2.65806      3.83532     12.52137         0.002784     -0.004154     -0.002481
      6.30138      3.46883     15.21047         0.004635      0.002761     -0.002519
      3.74049      1.30128     13.44463         0.000561      0.002057     -0.000084
      4.27627      5.70623     13.78579        -0.005945      0.000298     -0.003864
      1.13560      6.76618      8.03605         0.000706      0.002394     -0.001913
      3.90158      0.34761     10.58998         0.002697     -0.004181     -0.001552
      5.25650      2.17945      6.46640         0.008259      0.001930     -0.003510
      5.23178      4.72745      6.40856         0.004104     -0.001672     -0.004495
      3.21496      3.38180      9.70612         0.002940     -0.001367     -0.001146
      1.72359      5.61508     10.56626         0.000698      0.000542      0.000319
      1.41262      1.38725     10.41593         0.000727     -0.000827     -0.000918
      2.49387      3.49740      6.51045         0.000518      0.000843     -0.003289
      5.77025      3.56374      8.99780        -0.000400     -0.001644      0.001248
      3.58437      1.32702      8.02431        -0.008461      0.002624     -0.001225
      3.70953      5.59951      8.12799        -0.005267     -0.001992      0.000055
      0.80927      0.06989      2.22065        -0.003834      0.004072     -0.004305
      3.39445      0.05856      5.36071        -0.002943      0.000907      0.003101
      3.55556      1.31042      2.40893         0.000901     -0.000315      0.001969
      3.52905      4.56460     15.80096         0.002434     -0.000011      0.000875
      2.00523      2.20389      4.04521         0.000661      0.003077      0.004161
      2.00323      4.65085      4.00381        -0.001165     -0.002279      0.001912
      0.72880      0.07659      5.13336        -0.000496      0.004271      0.004059
      1.74400      3.38172      1.38545         0.005230      0.002358     -0.000468
      4.73857      3.39401      4.01927        -0.001589      0.002344      0.006119
      3.64613      5.51364      2.43296         0.000872      0.003039      0.001722
      1.71518      5.52854     17.05481         0.001690      0.001573     -0.000317
      2.51546      0.13488      9.28131         0.001057     -0.000030      0.004434
      4.48167      0.03612      1.12809        -0.003357     -0.000470     -0.002481
      0.99463      3.43804      5.25382        -0.003466     -0.000684     -0.002523
      2.11860      3.45140     16.91424        -0.006361     -0.002694     -0.002884
      4.82949      0.08260      6.76949         0.001039     -0.000892      0.012586
      3.24892      3.41475      2.74991        -0.001830     -0.003698     -0.006329
      1.49079      3.46191     10.84431         0.001912     -0.004026      0.003698
      4.07023      3.46537      7.79663        -0.000339     -0.003429      0.003478
      2.22441      0.05956      3.66516        -0.002698      0.002205     -0.018250
      2.98872      0.07149     15.52630        -0.001577     -0.000763      0.001542
      5.42727      0.06533     12.10909         0.005251     -0.000705      0.003401
      4.40811      3.42879     13.91038         0.001267      0.000921      0.000899
 -----------------------------------------------------------------------------------
    total drift:                                0.005582     -0.003163      0.003322
```

The levels, in eV, are:

```
on the mesh  k = 0.3333 0.0000 0.0000  highest filled -1.3157  lowest empty 5.2266
on the mesh  k = 0.0000 0.0000 0.0000  highest filled -1.3379  lowest empty 4.5094
```

The gap is 4.5094 − (-1.3157) = 5.8251 eV.

Step 2:

```
point 1
DAV:  13    -0.472182590589E+03    0.16414E-05   -0.33414E-06  1712   0.316E-02
   1 F= -.47218259E+03 E0= -.47218259E+03  d E =-.594840E-17
  in kB     -46.09008   -28.28348   -99.31890     0.71790    -2.13647    -5.74471
  largest force 373.9 meV/Å
point 2
DAV:  11    -0.472414795153E+03    0.47454E-06   -0.12016E-05  2280   0.491E-02
   1 F= -.47241480E+03 E0= -.47241480E+03  d E =-.119666E-37
  in kB     -26.13878   -14.22732   -81.05806     0.69821    -1.54100    -2.19298
  largest force 115.5 meV/Å
point 3
DAV:  11    -0.472491756231E+03    0.77707E-08   -0.11367E-05  2360   0.516E-02
   1 F= -.47249176E+03 E0= -.47249176E+03  d E =-.210107E-44
  in kB      -9.76237    -5.73635   -67.17147     0.28849    -0.45645     0.31618
  largest force 33.2 meV/Å
point 4
DAV:  13    -0.472509381525E+03    0.25469E-06   -0.15829E-05  2592   0.477E-02
   1 F= -.47250938E+03 E0= -.47250938E+03  d E =-.543392E-39
  in kB      -5.40233    -5.54730   -62.85417    -0.00101     0.19869    -0.04366
  largest force 43.6 meV/Å
point 5
DAV:  14    -0.472516597483E+03    0.80051E-06   -0.19614E-05  2880   0.395E-02
   1 F= -.47251660E+03 E0= -.47251660E+03  d E =-.104798E-27
  in kB      -4.86273    -5.49021   -61.43373     0.04979     0.31228    -0.04949
  largest force 50.0 meV/Å
point 6
DAV:  21    -0.472523563433E+03    0.16757E-05   -0.81031E-06  1960   0.329E-02
   1 F= -.47252356E+03 E0= -.47252356E+03  d E =-.833011E-17
  in kB      -6.80687    -6.14989   -60.75459     0.12142    -0.00367    -0.67477
  largest force 92.9 meV/Å
point 7
DAV:  12    -0.472526165435E+03    0.68350E-07   -0.61307E-06  2152   0.430E-02
   1 F= -.47252617E+03 E0= -.47252617E+03  d E =-.110858E-24
  in kB      -5.51950    -4.93531   -59.45870    -0.08307     0.02838    -0.14617
  largest force 63.2 meV/Å
point 8
DAV:  24    -0.472530669616E+03    0.14205E-05   -0.16606E-06  1528   0.232E-02
   1 F= -.47253067E+03 E0= -.47253067E+03  d E =-.233976E-25
  in kB      -5.80183    -5.97684   -59.10233     0.04813    -0.09992     0.69446
  largest force 87.8 meV/Å
point 9
DAV:  17    -0.472539808965E+03   -0.19590E-05   -0.29651E-06  1672   0.316E-02
   1 F= -.47253981E+03 E0= -.47253981E+03  d E =-.275511E-16
  in kB      -6.34141    -6.60418   -58.26589     0.15512    -0.14574     0.78444
  largest force 115.0 meV/Å
point 10
DAV:  17    -0.472549678411E+03    0.39517E-06   -0.35339E-06  1808   0.317E-02
   1 F= -.47254968E+03 E0= -.47254968E+03  d E =-.558605E-13
  in kB      -6.84845    -6.51212   -57.32564    -0.08595    -0.00133    -0.02644
  largest force 227.8 meV/Å
point 11
DAV:  14    -0.472557235423E+03    0.16441E-05   -0.17007E-05  2960   0.490E-02
   1 F= -.47255724E+03 E0= -.47255724E+03  d E =-.443559E-44
  in kB     -10.30926    -8.97000   -58.44255     0.37652     0.27616    -0.19503
  largest force 287.6 meV/Å
point 12
DAV:  15    -0.472551294182E+03    0.47579E-06   -0.19795E-05  3288   0.407E-02
   1 F= -.47255129E+03 E0= -.47255129E+03  d E =-.262609E-16
  in kB     -12.17034    -8.00119   -57.94676     0.01476     0.43032    -0.54690
  largest force 375.6 meV/Å
point 13
DAV:  16    -0.472555191991E+03   -0.78441E-06   -0.68453E-06  2056   0.298E-02
   1 F= -.47255519E+03 E0= -.47255519E+03  d E =-.367515E-33
  in kB      -4.86079    -1.21529   -52.57329    -0.48429     0.15320    -0.03776
  largest force 385.9 meV/Å
point 14
DAV:  15    -0.472565581186E+03   -0.22551E-06   -0.11261E-05  2200   0.374E-02
   1 F= -.47256558E+03 E0= -.47256558E+03  d E =-.312319E-13
  in kB      -0.57327    -5.52560   -50.27325     1.14150     0.44548     1.79282
  largest force 340.2 meV/Å
point 15
DAV:  13    -0.472590233036E+03    0.76343E-06   -0.11565E-05  2440   0.659E-02
   1 F= -.47259023E+03 E0= -.47259023E+03  d E =-.840067E-53
  in kB      -7.45452    -7.15500   -56.00857    -0.08198     0.58904    -0.22781
  largest force 150.2 meV/Å
point 16
DAV:  16    -0.472586338944E+03   -0.22333E-05   -0.24684E-06  1672   0.261E-02
   1 F= -.47258634E+03 E0= -.47258634E+03  d E =-.170021E-14
  in kB      -8.57653    -6.61645   -55.93749    -0.10254     0.24153    -0.35438
  largest force 239.2 meV/Å
point 17
DAV:  13    -0.472603266379E+03   -0.98107E-06   -0.44616E-06  1848   0.327E-02
   1 F= -.47260327E+03 E0= -.47260327E+03  d E =-.177645E-13
  in kB      -6.63521    -6.52710   -54.88961     0.65563     0.04576     0.24314
  largest force 144.7 meV/Å
point 18
DAV:  15    -0.472601269612E+03   -0.49857E-06   -0.12893E-05  2424   0.325E-02
   1 F= -.47260127E+03 E0= -.47260127E+03  d E =-.330616E-13
  in kB      -5.82235    -6.12592   -53.99638    -0.13660     0.38870    -0.33694
  largest force 275.0 meV/Å
point 19
DAV:  14    -0.472603257910E+03   -0.10679E-05   -0.96066E-06  2248   0.437E-02
   1 F= -.47260326E+03 E0= -.47260326E+03  d E =-.104629E-12
  in kB      -6.49010    -6.42279   -54.75699     0.65312     0.04346     0.25502
  largest force 142.6 meV/Å
```

The last point's cell, positions and forces are:

```
  volume of cell :      601.95
      direct lattice vectors                 reciprocal lattice vectors
     5.028326360 -0.025256699  0.023215332     0.198941478 -0.001760880 -0.016676590
     0.057364525  6.701416830 -0.023278694     0.000751077  0.149214550 -0.000344318
     1.498252955  0.033693453 17.869680495    -0.000257476  0.000196668  0.055981926

 POSITION                                       TOTAL-FORCE (eV/Angst)
 -----------------------------------------------------------------------------------
      5.99797      6.67582     14.90527        -0.031970      0.021186      0.029427
      2.73289      0.01946      0.01490         0.021224     -0.005717      0.049765
      5.72845      2.19198     13.10547        -0.002586      0.010607      0.005372
      5.59633      4.53457     12.96247         0.094322      0.096759     -0.045532
      3.57136      2.23652     16.48665        -0.000141     -0.008952     -0.048000
      1.58619      1.38904     17.68286        -0.002201     -0.003218     -0.001128
      4.13668      3.37852      1.06857        -0.005635     -0.001404      0.002550
      3.07786      3.39170     12.60549        -0.031734      0.058148     -0.096876
      6.26555      3.41055     15.73852        -0.008256     -0.009032      0.018683
      3.55117      1.27833     14.12024         0.008203     -0.071807      0.099841
      3.56199      5.56553     14.12192         0.070589     -0.105135     -0.039533
      0.99567      0.05653      8.30865        -0.002451      0.002983     -0.007637
      3.65140      0.12745     11.12497         0.021657     -0.009315      0.021388
      5.01457      2.10968      6.69273         0.000355      0.002819     -0.001201
      5.02350      4.66530      6.67496         0.001243      0.007517      0.003153
      3.10205      3.36610     10.00842        -0.059225      0.004407      0.060730
      1.43013      5.52172     10.87830        -0.048480     -0.059965      0.055149
      1.28868      1.33772     10.86424         0.007210     -0.013618      0.012112
      2.42331      3.40777      6.72827        -0.011817      0.002863     -0.014196
      5.57774      3.43295      9.38198        -0.012810     -0.002914     -0.017016
      3.45382      1.27339      8.40678         0.002425      0.002342     -0.000958
      3.50282      5.52280      8.42477        -0.001080      0.003632     -0.006335
      0.80541      0.05342      2.27706        -0.010041      0.005696     -0.020162
      3.06713      0.03496      5.67596        -0.004984      0.000969      0.029018
      3.41528      1.29633      2.50526         0.003909      0.010849      0.007281
      3.58889      4.58190     16.46875         0.001770      0.000559     -0.003560
      1.91320      2.17411      4.18493        -0.000977      0.000554     -0.016015
      1.92041      4.61597      4.16531         0.004868     -0.001574     -0.011896
      0.52533      0.05730      5.20284         0.000510      0.002663     -0.017396
      1.62367      3.39251      1.44777        -0.030349     -0.001994     -0.023372
      4.51765      3.37582      4.17647         0.014022     -0.001710      0.001965
      3.46313      5.47128      2.50442        -0.004550      0.001001      0.002492
      1.63624      5.46728     17.68542         0.008118      0.006627     -0.010835
      2.36963      0.07247      9.66300         0.009000      0.000529      0.005270
      4.26034      0.02625      1.15726         0.000252     -0.004412      0.011467
      0.96161      3.40364      5.44538        -0.003624      0.003206      0.008236
      2.12069      3.42445     17.58671         0.005028     -0.011000      0.000654
      4.58079      0.03792      7.00905        -0.001917      0.001833      0.011573
      3.10573      3.38589      2.82835         0.009160     -0.001653      0.017093
      1.47268      3.40908     11.28278         0.045405      0.073108      0.029054
      3.92078      3.39823      8.10799         0.039443      0.002662     -0.000454
      2.11934      0.04291      3.82462        -0.008707     -0.000496     -0.002587
      2.87289      0.06141     16.14256         0.006323      0.022616     -0.128032
      5.13571      0.05679     12.71211        -0.037351     -0.061974     -0.022229
      4.27266      3.40446     14.54037        -0.054148      0.029757      0.052679
 -----------------------------------------------------------------------------------
    total drift:                               -0.008946     -0.022243      0.006107
```

The levels, in eV, are:

```
on the mesh  k = 0.3333 0.0000 0.0000  highest filled -1.0155  lowest empty 5.0544
on the mesh  k = 0.0000 0.0000 0.0000  highest filled -1.0670  lowest empty 4.4186
```

The gap is 4.4186 − (-1.0155) = 5.4341 eV.

The table follows the longest of each kind of bond that the unstrained crystal has, which are the contacts within 1.2 times an atom's nearest distance and under 1 Å longer than the sum of the covalent radii, or else under 1.1 times that sum, counting only a cation's distances to anions. Together, the steps are:

| strain (%) | stress (GPa) | energy (meV/atom) | volume (Å³/atom) | space group | gap on the mesh (eV) | longest In–F (Å) | longest Mg–F (Å) | longest Sc–F (Å) | longest Sm–F (Å) |
| --- | --- | --- | --- | --- | --- | --- | --- | --- | --- |
| 0.00 | 0.088 | 0.00 | 13.484 | P1 | 5.979 | 2.230 | 2.040 | 2.181 | 2.482 |
| 4.00 | 2.664 | 4.16 | 13.542 | P1 | 5.825 | 2.280 | 2.048 | 2.204 | 2.532 |
| 8.16 | 5.022 | 15.78 | 13.377 | P1 | 5.434 | 2.292 | 2.052 | 2.200 | 2.527 |

At step 2 the atoms were still moving when the relaxation stopped, with a force of 143 meV/Å, so that row is no relaxed state. In the relaxed steps the other five stresses stay within 0.020 GPa of the unstrained cell's. The first step's rise in stress over its strain is 64.4 GPa, where the elastic tensor, calculated separately, gives 62.0 for a very small one. The work of a step is the mean of stress times volume at its two ends, times its logarithmic strain, summed over the components. Up to step 1 that comes to 4.3 meV per atom, against a rise in energy of 4.2.

The stress was at its highest in the last relaxed step, and the next step did not settle, so that stress, 2.66 GPa at a strain of 4.0%, is only a lower bound on this path's strength.

### The shear on (0 0 −1) along [1 0 0]

In Cartesian axes the plane's normal is (0.00, 0.00, -1.00), and the side that it faces slides along (1.00, 0.00, 0.00). Each step adds a strain of 5.3% to the last cell.

Step 1:

```
point 1
DAV:  12    -0.472654493912E+03    0.16070E-05   -0.66296E-06  1960   0.383E-02
   1 F= -.47265449E+03 E0= -.47265449E+03  d E =-.430723E-31
  in kB      10.55872   -18.47480    11.77814    -0.57174    -0.86641    65.87631
  largest force 453.4 meV/Å
point 2
DAV:  14    -0.472826348073E+03    0.87960E-06   -0.95435E-06  2248   0.489E-02
   1 F= -.47282635E+03 E0= -.47282635E+03  d E =-.234310E-51
  in kB      -3.30864    -6.79661    -3.37985    -0.32719    -0.16075    48.86300
  largest force 87.9 meV/Å
point 3
DAV:  20    -0.472826910781E+03   -0.11955E-05   -0.67986E-06  1992   0.308E-02
   1 F= -.47282691E+03 E0= -.47282691E+03  d E =-.275536E-12
  in kB      -7.48426    -5.77826    -7.27932     0.14482     0.23533    43.73919
  largest force 110.6 meV/Å
point 4
DAV:  15    -0.472831716318E+03   -0.51179E-07   -0.19813E-06  1648   0.254E-02
   1 F= -.47283172E+03 E0= -.47283172E+03  d E =-.909857E-44
  in kB      -6.87724    -4.86779    -6.62588     0.15363     0.11148    45.03351
  largest force 95.2 meV/Å
point 5
DAV:  17    -0.472832837999E+03   -0.64707E-06   -0.27162E-06  1640   0.349E-02
   1 F= -.47283284E+03 E0= -.47283284E+03  d E =-.612805E-43
  in kB      -4.36890    -4.83029    -4.22082    -0.19585    -0.26211    47.24928
  largest force 53.1 meV/Å
point 6
DAV:  14    -0.472835703845E+03   -0.30355E-07   -0.28100E-07  1232   0.942E-03
   1 F= -.47283570E+03 E0= -.47283570E+03  d E =-.187144E-43
  in kB      -5.09769    -5.39941    -4.92746    -0.02946    -0.12732    46.55770
  largest force 17.2 meV/Å
point 7
DAV:  14    -0.472835719441E+03   -0.43394E-07   -0.33370E-07  1240   0.112E-02
   1 F= -.47283572E+03 E0= -.47283572E+03  d E =-.309246E-13
  in kB      -5.87752    -5.30990    -5.63359    -0.01117    -0.02496    45.96680
  largest force 28.4 meV/Å
point 8
DAV:   9    -0.472836203531E+03   -0.17507E-05   -0.16869E-05  2672   0.442E-02
   1 F= -.47283620E+03 E0= -.47283620E+03  d E =-.120135E-12
  in kB      -5.56545    -5.04519    -5.31296    -0.00469    -0.02060    46.09735
  largest force 52.7 meV/Å
point 9
DAV:  17    -0.472807561967E+03    0.37946E-06   -0.84822E-06  2008   0.366E-02
   1 F= -.47280756E+03 E0= -.47280756E+03  d E =-.258053E-30
  in kB      -5.64684    -4.42094    -5.19496    -0.01874    -0.06149    46.49778
  largest force 197.3 meV/Å
point 10
DAV:  14    -0.472834158573E+03   -0.69289E-07   -0.61512E-07  1240   0.144E-02
   1 F= -.47283416E+03 E0= -.47283416E+03  d E =-.272942E-11
  in kB      -4.82523    -5.06749    -4.56268    -0.02921    -0.13722    46.92609
  largest force 30.6 meV/Å
point 11
DAV:  14    -0.472835220846E+03   -0.38679E-07   -0.39105E-07  1240   0.103E-02
   1 F= -.47283522E+03 E0= -.47283522E+03  d E =-.351701E-11
  in kB      -5.28896    -5.06183    -5.13475    -0.02490    -0.07648    46.56102
  largest force 25.1 meV/Å
point 12
DAV:  14    -0.472835386654E+03   -0.44864E-07   -0.39757E-07  1240   0.101E-02
   1 F= -.47283539E+03 E0= -.47283539E+03  d E =-.180780E-12
  in kB      -5.84139    -5.37498    -5.69689    -0.03121    -0.08811    46.26813
  largest force 21.7 meV/Å
point 13
DAV:  14    -0.472835468358E+03   -0.48232E-07   -0.45118E-07  1240   0.125E-02
   1 F= -.47283547E+03 E0= -.47283547E+03  d E =-.398448E-45
  in kB      -5.89198    -5.45773    -5.67980    -0.00707    -0.05186    46.30520
  largest force 22.2 meV/Å
point 14
DAV:  14    -0.472835669012E+03   -0.34852E-07   -0.39269E-07  1240   0.110E-02
   1 F= -.47283567E+03 E0= -.47283567E+03  d E =-.696984E-46
  in kB      -5.62893    -5.38410    -5.41865    -0.01489    -0.03411    46.34295
  largest force 19.2 meV/Å
```

The last point's cell, positions and forces are:

```
  volume of cell :      607.44
      direct lattice vectors                 reciprocal lattice vectors
     5.474791231 -0.014881557  0.001427208     0.182651306 -0.002197204 -0.007331654
     0.079997517  6.684984823 -0.010450825     0.000406773  0.149583042 -0.000678457
     0.667075812  0.073462580 16.596643949    -0.000015451  0.000094381  0.060253349

 POSITION                                       TOTAL-FORCE (eV/Angst)
 -----------------------------------------------------------------------------------
      1.13396      6.25548     13.24560         0.003780      0.000031     -0.000216
      3.82898      6.55187     16.56340         0.009735      0.002068     -0.011757
      5.45645      2.22773     12.21957        -0.000325      0.001891      0.002524
      4.72472      4.42704     11.42491        -0.000066      0.002077     -0.000433
      2.86251      2.27346     15.38546        -0.002572      0.003326     -0.000151
      0.70427      1.38559     16.33906         0.006168     -0.001741      0.003270
      4.44598      3.36942      1.02209        -0.001724      0.000963      0.000990
      2.07471      3.83856     12.15426        -0.001093      0.001281      0.003210
      5.68482      3.38728     14.65890        -0.001163      0.002463     -0.001117
      3.21181      1.28944     13.02920        -0.001203     -0.000873     -0.000482
      4.05049      5.73235     13.55458        -0.002405      0.000992      0.003435
      0.78365      6.69099      7.75943         0.000545     -0.000762     -0.001502
      3.51140      0.41439     10.22373        -0.004007      0.003735     -0.002561
      5.09810      2.14856      6.25951         0.000829      0.001261     -0.002043
      5.02912      4.67067      6.17184         0.000294      0.000555      0.001887
      2.69865      3.36711      9.34972         0.001227      0.001794      0.001347
      1.19601      5.56665     10.21747        -0.001025      0.000211      0.000904
      0.96717      1.36005     10.11661         0.000296     -0.000038      0.000462
      2.16032      3.55055      6.32197         0.001313     -0.002768     -0.002896
      5.42405      3.47237      8.71687         0.005300      0.004518     -0.000305
      3.30911      1.31113      7.70325        -0.001770     -0.002537     -0.000797
      3.47414      5.56533      7.88077         0.001496     -0.000345     -0.001092
      0.70134      0.20652      2.08711         0.000752     -0.003176     -0.010105
      3.24042      0.02337      5.18654         0.001197     -0.004595      0.000189
      3.49179      1.28715      2.29839        -0.002228     -0.000572      0.001104
      2.57553      4.53190     15.12062         0.001152      0.000470      0.002693
      1.90778      2.19787      3.94189        -0.000648      0.003442     -0.001862
      1.82187      4.62556      3.82708        -0.000166      0.002373     -0.002636
      0.47461      0.08305      4.93669        -0.000498      0.002399     -0.000138
      1.71480      3.37829      1.34872        -0.000564      0.001973      0.002186
      4.73250      3.29098      3.86296        -0.002837      0.004530      0.000624
      3.64510      5.46653      2.42306         0.000547      0.004769     -0.003190
      0.85563      5.50456     16.49872        -0.000479      0.001934      0.000287
      2.15551      0.12186      8.96956        -0.001056     -0.002336     -0.003184
      4.57048      0.01981      1.08862        -0.007590     -0.001707     -0.000401
      0.72723      3.41997      5.07680        -0.000801     -0.000147     -0.001648
      1.23154      3.44690     16.34122         0.000802     -0.001272      0.000752
      4.68974      0.07286      6.53559        -0.004275     -0.002777      0.000107
      3.21807      3.38929      2.65854         0.007231     -0.017699     -0.001247
      0.94631      3.43535     10.51228         0.000789      0.000455      0.003468
      3.76599      3.43023      7.52750        -0.007456      0.009549      0.000405
      2.07924      0.06337      3.52919        -0.002523     -0.000216      0.003589
      2.28149      0.11586     14.99408         0.001566     -0.007803      0.014962
      5.04125      0.04156     11.69750         0.003110     -0.007225      0.000315
      3.81568      3.43500     13.46001         0.000345     -0.000467      0.001056
 -----------------------------------------------------------------------------------
    total drift:                               -0.002683     -0.002626     -0.001655
```

The levels, in eV, are:

```
on the mesh  k = 0.0000 0.0000 0.0000  highest filled -1.4772  lowest empty 4.6240
```

The gap is 4.6240 − (-1.4772) = 6.1012 eV.

Step 2:

```
point 1
DAV:  12    -0.471241916865E+03    0.20611E-05   -0.31723E-06  1744   0.327E-02
   1 F= -.47124192E+03 E0= -.47124192E+03  d E =-.397372E-12
  in kB      13.08319   -16.09078    23.97638    -1.27712    -1.36164   111.93483
  largest force 425.8 meV/Å
point 2
DAV:  14    -0.471486756998E+03    0.16051E-06   -0.13158E-05  2440   0.560E-02
   1 F= -.47148676E+03 E0= -.47148676E+03  d E =-.489891E-29
  in kB      -5.19632    -7.57886    -0.95966    -0.42868    -0.11525    89.00181
  largest force 85.1 meV/Å
point 3
DAV:  28    -0.471509880895E+03   -0.24245E-06   -0.14744E-06  1336   0.248E-02
   1 F= -.47150988E+03 E0= -.47150988E+03  d E =-.380768E-29
  in kB      -8.77133    -6.75150    -8.42726     0.66929     0.25789    79.57271
  largest force 239.7 meV/Å
point 4
DAV:  19    -0.471526074799E+03    0.31599E-06   -0.21784E-06  1592   0.261E-02
   1 F= -.47152607E+03 E0= -.47152607E+03  d E =-.108317E-12
  in kB      -6.78992    -2.43346   -10.06704    -0.22562     0.24517    78.36532
  largest force 239.2 meV/Å
point 5
DAV:  20    -0.471554265270E+03    0.93291E-06   -0.24595E-06  1696   0.300E-02
   1 F= -.47155427E+03 E0= -.47155427E+03  d E =-.253204E-14
  in kB      -4.70715    -0.76992    -7.80777    -1.13174    -0.49400    76.35447
  largest force 367.1 meV/Å
point 6
DAV:  19    -0.471626339235E+03    0.14075E-06   -0.35897E-06  1752   0.340E-02
   1 F= -.47162634E+03 E0= -.47162634E+03  d E =-.543996E-44
  in kB      -3.02016    -4.16022    -3.20658    -0.10733    -0.63376    74.74640
  largest force 408.1 meV/Å
point 7
DAV:  17    -0.471663964425E+03   -0.11091E-06   -0.36955E-06  1776   0.119E-01
   1 F= -.47166396E+03 E0= -.47166396E+03  d E =-.442908E-52
  in kB      -5.55223   -10.23718    -2.58749    -0.09135    -0.92188    75.41879
  largest force 490.0 meV/Å
point 8
DAV:  19    -0.471730408624E+03   -0.49517E-06   -0.44955E-06  1800   0.327E-02
   1 F= -.47173041E+03 E0= -.47173041E+03  d E =-.398141E-14
  in kB      -9.02121   -10.63062    -7.01254     0.12385    -1.71470    68.85254
  largest force 350.2 meV/Å
point 9
DAV:  21    -0.471776325525E+03    0.65732E-06   -0.33787E-06  1720   0.322E-02
   1 F= -.47177633E+03 E0= -.47177633E+03  d E =-.278640E-31
  in kB      -7.81284    -4.36722    -8.35492     0.03671    -0.50372    63.90873
  largest force 532.3 meV/Å
point 10
DAV:  16    -0.471830509386E+03    0.12279E-06   -0.43748E-06  1840   0.335E-02
   1 F= -.47183051E+03 E0= -.47183051E+03  d E =-.294259E-44
  in kB      -6.53948    -4.90523    -5.96612    -1.19500     0.20291    62.70386
  largest force 357.9 meV/Å
point 11
DAV:  19    -0.471805905273E+03   -0.78337E-06   -0.19603E-06  1720   0.268E-02
   1 F= -.47180591E+03 E0= -.47180591E+03  d E =-.158609E-16
  in kB      -5.40799    -6.64749    -5.23645     0.26518    -0.71161    58.68880
  largest force 434.1 meV/Å
point 12
DAV:  24    -0.471855780542E+03    0.14488E-06   -0.27041E-06  1528   0.260E-02
   1 F= -.47185578E+03 E0= -.47185578E+03  d E =-.354724E-15
  in kB      -5.56117    -4.45216    -4.18971    -0.32282    -0.15597    63.39560
  largest force 140.5 meV/Å
point 13
DAV:  15    -0.471872712818E+03   -0.10341E-05   -0.20317E-05  2752   0.487E-02
   1 F= -.47187271E+03 E0= -.47187271E+03  d E =-.389976E-44
  in kB      -5.34850    -4.82077    -6.22894    -0.55112    -0.07192    61.41100
  largest force 157.6 meV/Å
point 14
DAV:  16    -0.471887828770E+03   -0.47989E-06   -0.40628E-06  1784   0.337E-02
   1 F= -.47188783E+03 E0= -.47188783E+03  d E =-.140030E-44
  in kB      -5.26572    -5.32547    -5.87737    -0.31797    -1.22650    59.29568
  largest force 240.8 meV/Å
point 15
DAV:  19    -0.471903966977E+03   -0.16476E-05   -0.16993E-05  2648   0.298E-02
   1 F= -.47190397E+03 E0= -.47190397E+03  d E =-.268338E-20
  in kB      -6.45482    -6.51700    -8.22511     0.63164    -0.98936    56.27756
  largest force 381.7 meV/Å
point 16
DAV:  18    -0.471912756468E+03    0.54517E-06   -0.83883E-06  2080   0.308E-02
   1 F= -.47191276E+03 E0= -.47191276E+03  d E =-.148594E-11
  in kB      -5.44188    -2.66219    -3.42876    -1.76360    -0.83355    53.68960
  largest force 431.7 meV/Å
point 17
DAV:  16    -0.471912126307E+03    0.61479E-06   -0.60143E-06  1984   0.393E-02
   1 F= -.47191213E+03 E0= -.47191213E+03  d E =-.317074E-34
  in kB      -6.32213    -5.17850    -1.47984    -0.14497    -1.79345    54.72104
  largest force 623.9 meV/Å
point 18
DAV:  18    -0.471973939377E+03   -0.22377E-05   -0.79876E-06  2000   0.507E-02
   1 F= -.47197394E+03 E0= -.47197394E+03  d E =-.139234E-11
  in kB      -3.52692    -4.60022    -2.19935    -0.01754    -0.11194    51.81766
  largest force 378.8 meV/Å
```

The last point's cell, positions and forces are:

```
  volume of cell :      604.57
      direct lattice vectors                 reciprocal lattice vectors
     5.360883649 -0.118965716  0.001567743     0.186566783  0.001399740  0.002361398
    -0.048373819  6.605634516 -0.093682590     0.003360044  0.151427348  0.001186758
    -0.215179422 -0.129061624 17.077166428     0.000001305  0.000830578  0.058564018

 POSITION                                       TOTAL-FORCE (eV/Angst)
 -----------------------------------------------------------------------------------
     -0.14195      5.44969     13.96661        -0.019276     -0.082132     -0.135435
      2.79922      6.40989     -0.04437         0.014537      0.036879     -0.012195
      3.80064      1.58145     12.90105         0.040217     -0.216947     -0.197095
      4.20444      4.03627     11.62258         0.055565      0.055155      0.020679
      1.96584      2.01969     15.89546        -0.048537      0.008201     -0.250420
      5.09609      1.05173     16.86885        -0.032831     -0.009205      0.017198
      4.10875      3.23609      0.96529        -0.036774      0.004099      0.045596
      1.41368      3.85186     12.22000         0.170473      0.032148      0.248987
      4.60087      2.94075     15.05017        -0.068561      0.063683      0.005490
      1.09988      1.27615     13.53849        -0.008655     -0.117110     -0.007191
      2.74502      5.57030     13.70203        -0.057415      0.044383      0.049965
      0.56541      0.19887      7.98019         0.030150      0.014952      0.024471
      3.20891     -0.00972     10.62092        -0.026996      0.026342      0.055045
      4.64077      1.98924      6.21547        -0.010494      0.016606     -0.000441
      4.69715      4.48762      6.28035         0.000276      0.031551      0.026317
      2.30947      3.20106      9.44011         0.026621     -0.004546      0.020137
      0.67244      5.47995     10.18378        -0.012461      0.030959      0.080618
      0.55416      1.34864     10.73984         0.057833      0.146759     -0.105077
      1.80537      3.30413      6.40183        -0.040024      0.012983     -0.004610
      5.11292      3.06491      8.64865        -0.029721      0.058546      0.031433
      3.14842      1.14174      7.97962        -0.036865     -0.011370      0.036187
      3.11731      5.34254      7.98035        -0.031086      0.062943      0.018249
      0.56343      0.10837      2.18617        -0.038047     -0.009538     -0.020893
      3.00600     -0.10440      5.36556        -0.042951     -0.000756     -0.031541
      3.31095      1.19741      2.38842         0.001030      0.028058      0.007722
      1.61262      4.28076     15.66514        -0.089923     -0.014240      0.007825
      1.67030      2.10552      3.98106        -0.034512      0.002166      0.007925
      1.58139      4.50488      3.89035        -0.013810      0.008678     -0.001367
      0.34598      0.02666      5.08732        -0.015696      0.017420      0.000367
      1.40533      3.25411      1.38096        -0.053141      0.017842      0.043692
      4.41977      3.23099      3.85415        -0.001663      0.042379      0.016520
      3.32060      5.32724      2.39004         0.016468      0.025124     -0.014570
      5.07936      5.11405     16.91853        -0.011118      0.039994     -0.057545
      1.99627     -0.02057      9.20668         0.037130      0.050733     -0.113417
      4.35980     -0.05458      1.12281        -0.027766     -0.027266      0.015359
      0.45635      3.33238      5.09395         0.032200     -0.006874      0.031931
      0.14786      3.22207     16.78924         0.105501     -0.053209     -0.163005
      4.47275     -0.04331      6.68538         0.001923     -0.094943     -0.018700
      2.92761      3.27913      2.63460         0.069106     -0.042048     -0.031350
      0.49088      3.40631     10.51719        -0.058873     -0.291422     -0.216949
      3.38552      3.25086      7.59895         0.104364     -0.078963     -0.003395
      1.93123     -0.00187      3.63740         0.023504     -0.041550     -0.000395
      1.24207     -0.08593     15.46074         0.140174     -0.062813      0.241002
      4.71565      6.34198     12.06330         0.029980      0.044968      0.062368
      2.66666      3.17630     13.90774        -0.109854      0.241378      0.270508
 -----------------------------------------------------------------------------------
    total drift:                                0.007643     -0.004083     -0.007624
```

The levels, in eV, are:

```
on the mesh  k = 0.0000 0.3333 0.0000  highest filled -0.8628  lowest empty 4.9113
on the mesh  k = 0.0000 0.0000 0.0000  highest filled -0.8667  lowest empty 4.5170
```

The gap is 4.5170 − (-0.8628) = 5.3798 eV.

The table follows the longest of each kind of bond that the unstrained crystal has, which are the contacts within 1.2 times an atom's nearest distance and under 1 Å longer than the sum of the covalent radii, or else under 1.1 times that sum, counting only a cation's distances to anions. Together, the steps are:

| strain (%) | stress (GPa) | energy (meV/atom) | volume (Å³/atom) | space group | gap on the mesh (eV) | longest In–F (Å) | longest Mg–F (Å) | longest Sc–F (Å) | longest Sm–F (Å) |
| --- | --- | --- | --- | --- | --- | --- | --- | --- | --- |
| 0.00 | -0.001 | 0.00 | 13.484 | P1 | 5.979 | 2.230 | 2.040 | 2.181 | 2.482 |
| 5.37 | 4.634 | 10.61 | 13.499 | P1 | 6.101 | 2.294 | 2.086 | 2.225 | 2.584 |
| 10.50 | 5.182 | 29.76 | 13.435 | P1 | 5.380 | 3.577 | 2.511 | 2.356 | 4.208 |

At step 2 the atoms were still moving when the relaxation stopped, with a force of 379 meV/Å, so that row is no relaxed state. In the relaxed steps the other five stresses stay within 0.016 GPa of the unstrained cell's. The first step's rise in stress over its strain is 86.3 GPa, where the elastic tensor, calculated separately, gives 87.4 for a very small one. The work of a step is the mean of stress times volume at its two ends, times its logarithmic strain, summed over the components. Up to step 1 that comes to 10.4 meV per atom, against a rise in energy of 10.6.

The stress was at its highest in the last relaxed step, and the next step did not settle, so that stress, 4.63 GPa at a strain of 5.4%, is only a lower bound on this path's strength.

### All the loads

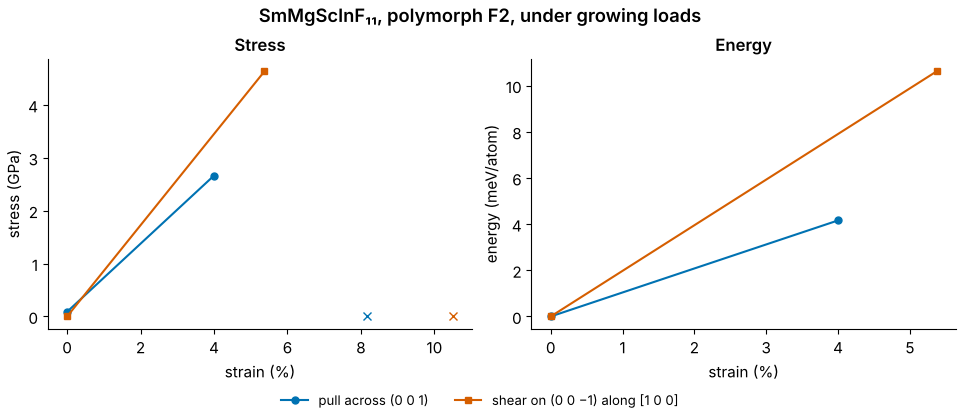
The stress (left) and the energy (right) of polymorph F2 along each load, with the other strains and the atoms relaxed at every step. A curve that ends without a peak gives only a lower bound on its strength. A cross at zero stress marks the strain of a further step, which isn't drawn since its atoms didn't settle.

In the pull across (0 0 1), the atoms were still moving when the last step stopped, with a force of 143 meV/Å. In the shear on (0 0 −1) along [1 0 0], the atoms were still moving when the last step stopped, with a force of 379 meV/Å. These strengths are for a perfect crystal at 0 K, with its symmetry kept, and along these loads alone. The weakest direction may be another, and vibrations and flaws would lower them all. Their ranges come from the steps' size alone, and leave out the k-mesh and the functional's error.

